# Simulated properties of K2Na2Ca10Ag3HgCl28, polymorph F3-1

The nominal charges in K2Na2Ca10Ag3HgCl28 are K +1, Na +1, Ca +2, Ag +1, Hg +1 and Cl -1. A structure search gave the polymorphs and their orderings their names. “The learned potential” is the interatomic potential of that search. These logs supplement a report on the compound, whose other calculations supply the inputs that aren't derived here.

F3-1, an ordered state, as relaxed in r²SCAN+rVV10 with no U, in fractional coordinates:
P1; a 6.525, b 7.545, c 24.554, α 85.4, β 88.8, γ 89.9
K 0.094 0.455 0.547
K 0.055 0.375 0.262
Na 0.523 0.235 0.353
Na 0.015 0.094 0.428
Ca 0.537 0.611 0.428
Ca 0.020 0.821 0.140
Ca 0.520 0.326 0.143
Ca 0.541 0.404 0.865
Ca 0.035 0.909 0.865
Ca 0.551 0.127 0.723
Ca 0.041 0.625 0.730
Ca 0.471 0.877 0.259
Ca 0.527 0.049 0.002
Ca 0.034 0.547 0.001
Ag 0.616 0.581 0.631
Ag 0.091 0.979 0.597
Ag 0.030 0.723 0.361
Hg 0.454 0.998 0.536
Cl 0.191 0.773 0.460
Cl 0.351 0.292 0.453
Cl 0.845 0.113 0.530
Cl 0.682 0.644 0.528
Cl 0.271 0.631 0.910
Cl 0.297 0.133 0.912
Cl 0.718 0.040 0.100
Cl 0.842 0.528 0.102
Cl 0.349 0.220 0.632
Cl 0.248 0.689 0.635
Cl 0.851 0.413 0.385
Cl 0.692 0.914 0.376
Cl 0.770 0.148 0.818
Cl 0.804 0.654 0.820
Cl 0.345 0.623 0.182
Cl 0.222 0.089 0.181
Cl 0.238 0.819 0.045
Cl 0.319 0.323 0.046
Cl 0.777 0.318 0.955
Cl 0.789 0.818 0.957
Cl 0.263 0.893 0.771
Cl 0.333 0.394 0.771
Cl 0.649 0.210 0.244
Cl 0.850 0.743 0.241
Cl 0.201 0.041 0.325
Cl 0.377 0.574 0.325
Cl 0.849 0.362 0.681
Cl 0.783 0.874 0.677
K has 7 Cl at 2.98–3.64 Å; Na has 6 Cl at 2.68–2.88 Å; Ca has 6 Cl at 2.66–2.92 Å; Ag has 4 or 5 Cl at 2.47–2.85 Å; Hg has 5 Cl at 2.69–3.15 Å.
By those neighbours, no two K share an anion; the Na polyhedra share edges with one another and form chains; the Ca polyhedra share corners and edges with one another and form sheets; the Ag polyhedra share corners with one another and form isolated groups and chains; no two Hg share an anion. All the bonds between cations and anions together form a three-dimensional network.

A calculation below may use another cell or other axes, or relax the structure again.

## Charges and bonding of K2Na2Ca10Ag3HgCl28 in polymorph F3-1

It is one ordered structure, in space group P1.

Bader's analysis divides space at the surfaces across which the electron density has no gradient, so that each nucleus has a basin. The basins were found in the density of all electrons, rebuilt from the projector-augmented waves, with the weights of Yu and Trinkle in critic2. The smooth valence density was then added up in them, since a grid can't resolve the cusps at the nuclei.

The cell has 46 atoms, and these vectors in Å, which fix the axes x, y and z and all fractional coordinates: a₁ = (6.5252, -0.0034, 0.0122); a₂ = (0.0159, 7.5453, -0.0078); a₃ = (0.4779, 2.0102, 24.4671). The density is that of r²SCAN+rVV10 in VASP at 600 eV, on a 5×5×2 mesh of k-points, and is tabulated on a grid of 120×128×432 points. No Hubbard U is added. The spins are all under 0.05 μB, as in the relaxation, which need not be the lowest order.

```
       N       E                     dE             d eps       ncg     rms          rms(c)
DAV:   1     0.704289991205E+04    0.70429E+04   -0.19186E+05 27416   0.177E+03
DAV:   2     0.799747228577E+03   -0.62432E+04   -0.60663E+04 36096   0.818E+02
DAV:   3    -0.501654565377E+03   -0.13014E+04   -0.12586E+04 42996   0.390E+02
DAV:   4    -0.652262114914E+03   -0.15061E+03   -0.14640E+03 41744   0.154E+02
DAV:   5    -0.668059074058E+03   -0.15797E+02   -0.15502E+02 43376   0.451E+01
DAV:   6    -0.670277672383E+03   -0.22186E+01   -0.21786E+01 42464   0.145E+01    0.409E+01
DAV:   7    -0.518824152086E+03    0.15145E+03   -0.77015E+01 35184   0.393E+01    0.276E+01
DAV:   8    -0.512508696820E+03    0.63155E+01   -0.19267E+01 45352   0.151E+01    0.246E+01
DAV:   9    -0.510087838364E+03    0.24209E+01   -0.14348E+01 40552   0.115E+01    0.173E+01
DAV:  10    -0.510704951529E+03   -0.61711E+00   -0.38541E+00 39648   0.831E+00    0.562E+00
DAV:  11    -0.510470085114E+03    0.23487E+00   -0.10151E+00 45112   0.580E+00    0.180E+00
DAV:  12    -0.510478358097E+03   -0.82730E-02   -0.21427E-01 39480   0.164E+00    0.101E+00
DAV:  13    -0.510476134464E+03    0.22236E-02   -0.22367E-02 42656   0.117E+00    0.652E-01
DAV:  14    -0.510476157466E+03   -0.23002E-04   -0.14426E-02 37144   0.732E-01    0.250E-01
DAV:  15    -0.510475395675E+03    0.76179E-03   -0.45988E-03 40144   0.343E-01    0.188E-01
DAV:  16    -0.510474592587E+03    0.80309E-03   -0.20795E-03 41904   0.272E-01    0.122E-01
DAV:  17    -0.510474151771E+03    0.44082E-03   -0.13114E-03 40760   0.152E-01    0.776E-02
DAV:  18    -0.510473856148E+03    0.29562E-03   -0.48490E-04 41072   0.135E-01    0.494E-02
DAV:  19    -0.510473620573E+03    0.23558E-03   -0.18922E-04 37568   0.114E-01    0.252E-02
DAV:  20    -0.510473533879E+03    0.86693E-04   -0.40039E-04 36280   0.902E-02    0.230E-02
DAV:  21    -0.510473544611E+03   -0.10732E-04   -0.38009E-04 34256   0.554E-02    0.341E-02
DAV:  22    -0.510473544391E+03    0.22037E-06   -0.27895E-05 21944   0.264E-02
   1 F= -.51047354E+03 E0= -.51046544E+03  d E =-.162066E-01  mag=     0.0003
```

This is critic2's table, with the atoms in order of atomic number. Volumes are in bohr³, each of 0.14818 Å³. The last column has the valence electrons in each basin, and the columns cp, ncp and mult, which label the sites, aren't used. Nor are Pop and Lap, the sums of the whole density and its Laplacian, which the cusps spoil.

```
* Integrated atomic properties
# Integrable properties 1 to 4
# Id   cp   ncp   Name  Z   mult     Volume            Pop             Lap          electrons
  1    1    1      Na   11  --   5.86345186E+01  1.01294771E+01 -1.03537157E-01  6.13378445E+00
  2    2    2      Na   11  --   6.16001434E+01  1.01799892E+01 -7.11358186E-02  6.12187690E+00
  3    3    3      Cl   17  --   2.04542912E+02  1.84297649E+01 -6.15747999E-02  7.74213363E+00
  4    4    4      Cl   17  --   2.17845465E+02  1.75024122E+01 -1.10718380E-01  7.78400680E+00
  5    5    5      Cl   17  --   2.10665630E+02  1.73147724E+01  1.24375860E-01  7.59972449E+00
  6    6    6      Cl   17  --   2.17279463E+02  1.76610760E+01  1.13222642E-01  7.71553567E+00
  7    7    7      Cl   17  --   2.33086281E+02  1.78197218E+01 -5.53248198E-02  7.80482234E+00
  8    8    8      Cl   17  --   2.33653773E+02  1.79624865E+01 -2.52831505E-02  7.80521491E+00
  9    9    9      Cl   17  --   2.40039053E+02  1.78222286E+01  4.28683111E-02  7.80878365E+00
  10   10   10     Cl   17  --   2.44713297E+02  1.78594461E+01  5.98798874E-02  7.80965218E+00
  11   11   11     Cl   17  --   2.07553180E+02  1.82214984E+01 -1.69332396E-02  7.70300446E+00
  12   12   12     Cl   17  --   1.85431730E+02  1.77742377E+01 -1.32434238E-01  7.66750918E+00
  13   13   13     Cl   17  --   2.17919933E+02  1.81843592E+01 -1.42396910E-01  7.78095158E+00
  14   14   14     Cl   17  --   2.11005151E+02  1.78910500E+01 -1.75728647E-02  7.78414793E+00
  15   15   15     Cl   17  --   2.34769094E+02  1.76134003E+01 -9.31644893E-02  7.80642135E+00
  16   16   16     Cl   17  --   2.34062018E+02  1.75124979E+01  1.84151333E-01  7.80393249E+00
  17   17   17     Cl   17  --   2.23335959E+02  1.75712195E+01  2.40818436E-02  7.81489924E+00
  18   18   18     Cl   17  --   2.19526588E+02  1.74780877E+01  6.65261949E-03  7.80809365E+00
  19   19   19     Cl   17  --   2.33431617E+02  1.76671191E+01  3.89433177E-02  7.80349414E+00
  20   20   20     Cl   17  --   2.34397232E+02  1.77653577E+01  3.94285759E-02  7.80367801E+00
  21   21   21     Cl   17  --   2.37318889E+02  1.76112012E+01  6.82412371E-02  7.80805559E+00
  22   22   22     Cl   17  --   2.37842209E+02  1.76415440E+01 -9.54521812E-02  7.80751102E+00
  23   23   23     Cl   17  --   2.39745418E+02  1.75557572E+01 -9.25872060E-03  7.80653853E+00
  24   24   24     Cl   17  --   2.34371363E+02  1.78607519E+01 -5.96548688E-03  7.80617150E+00
  25   25   25     Cl   17  --   2.26895985E+02  1.83419220E+01  1.63866444E-01  7.81612032E+00
  26   26   26     Cl   17  --   2.22323802E+02  2.02299526E+01 -9.10542206E-02  7.79970951E+00
  27   27   27     Cl   17  --   2.02510874E+02  1.76154271E+01  6.45886041E-02  7.78782184E+00
  28   28   28     Cl   17  --   1.95287589E+02  1.74491817E+01  1.41074623E-01  7.77627977E+00
  29   29   29     Cl   17  --   2.12654074E+02  1.76350538E+01  6.08005401E-02  7.72608758E+00
  30   30   30     Cl   17  --   2.12452786E+02  1.80897264E+01 -1.92665069E-02  7.74692875E+00
  31   31   31     K    19  --   1.39217142E+02  1.77997584E+01  1.33410563E-01  8.14051565E+00
  32   32   32     K    19  --   1.35891108E+02  1.83437996E+01 -1.40387431E-02  8.14597139E+00
  33   33   33     Ca   20  --   8.82879116E+01  1.83041144E+01  5.00544867E-02  8.41537391E+00
  34   34   34     Ca   20  --   8.92643213E+01  1.82124219E+01  8.00720035E-03  8.40256413E+00
  35   35   35     Ca   20  --   9.07340023E+01  1.78373253E+01 -4.78243678E-03  8.39446536E+00
  36   36   36     Ca   20  --   9.03601321E+01  1.81169258E+01 -1.39053195E-03  8.39257567E+00
  37   37   37     Ca   20  --   9.11052648E+01  1.81643966E+01  2.34827552E-02  8.38989742E+00
  38   38   38     Ca   20  --   9.13553400E+01  1.81496686E+01  5.87006765E-03  8.39235888E+00
  39   39   39     Ca   20  --   8.98078546E+01  2.01082673E+01 -2.73411646E-02  8.39942140E+00
  40   40   40     Ca   20  --   9.27754386E+01  1.81015186E+01  1.73188959E-02  8.38233716E+00
  41   41   41     Ca   20  --   9.04496455E+01  1.81076516E+01 -3.86586629E-02  8.39271381E+00
  42   42   42     Ca   20  --   9.07328228E+01  1.96611456E+01 -8.76483838E-02  8.39166344E+00
  43   43   43     Ag   47  --   1.48218809E+02  4.52007232E+01 -2.79382508E-01  1.84186889E+01
  44   44   44     Ag   47  --   1.41963252E+02  4.53526334E+01  3.90580465E-03  1.84235102E+01
  45   45   45     Ag   47  --   1.31699826E+02  4.47966496E+01  3.36179158E-02  1.84182701E+01
  46   46   46     Hg   80  --   1.82840741E+02  7.52248098E+01  9.64718867E-02  1.95167815E+01
------------------------------------------------------------------------------------------------
  Sum                            8.12959964E+03  9.51872530E+02 -3.41642131E-11  4.05000000E+02
```

critic2 took 25.3 s, reading the grids included, with 16 threads (AMD EPYC).

The basins hold 405.000 of the cell's 405 valence electrons, and fill 1204.68 of its 1204.68 Å³. An atom's charge is the valence count that the calculation gives it, less the electrons N in its basin. Its radius is that of a sphere of the basin's volume.

The moments are sums of VASP's spin density in soft-edged spheres round the atoms, as large as can be without overlapping. They miss the spin between the spheres, so they can lie below VASP's projected moments.

| Site | Atoms | Fractional position | Valence | N | Charge (e) | Volume (Å³) | Radius (Å) | Moment in a sphere (μB) |
| --- | --- | --- | --- | --- | --- | --- | --- | --- |
| K1 | 1 | 0.094 0.455 0.547 | 9 | 8.140 | +0.860 | 20.63 | 1.70 | 0.00 |
| K2 | 1 | 0.055 0.375 0.262 | 9 | 8.146 | +0.854 | 20.14 | 1.69 | 0.00 |
| Na1 | 1 | 0.523 0.235 0.353 | 7 | 6.134 | +0.866 | 8.69 | 1.28 | 0.00 |
| Na2 | 1 | 0.015 0.094 0.428 | 7 | 6.122 | +0.878 | 9.13 | 1.30 | 0.00 |
| Ca1 | 1 | 0.537 0.611 0.428 | 10 | 8.415 | +1.585 | 13.08 | 1.46 | 0.00 |
| Ca2 | 1 | 0.020 0.821 0.140 | 10 | 8.403 | +1.597 | 13.23 | 1.47 | 0.00 |
| Ca3 | 1 | 0.520 0.326 0.143 | 10 | 8.395 | +1.605 | 13.45 | 1.48 | 0.00 |
| Ca4 | 1 | 0.541 0.404 0.865 | 10 | 8.393 | +1.607 | 13.39 | 1.47 | 0.00 |
| Ca5 | 1 | 0.035 0.909 0.865 | 10 | 8.390 | +1.610 | 13.50 | 1.48 | 0.00 |
| Ca6 | 1 | 0.551 0.127 0.723 | 10 | 8.392 | +1.608 | 13.54 | 1.48 | 0.00 |
| Ca7 | 1 | 0.041 0.625 0.730 | 10 | 8.399 | +1.601 | 13.31 | 1.47 | 0.00 |
| Ca8 | 1 | 0.471 0.877 0.259 | 10 | 8.382 | +1.618 | 13.75 | 1.49 | 0.00 |
| Ca9 | 1 | 0.527 0.049 0.002 | 10 | 8.393 | +1.607 | 13.40 | 1.47 | 0.00 |
| Ca10 | 1 | 0.034 0.547 0.001 | 10 | 8.392 | +1.608 | 13.45 | 1.48 | 0.00 |
| Ag1 | 1 | 0.616 0.581 0.631 | 19 | 18.419 | +0.581 | 21.96 | 1.74 | 0.00 |
| Ag2 | 1 | 0.091 0.979 0.597 | 19 | 18.424 | +0.576 | 21.04 | 1.71 | 0.00 |
| Ag3 | 1 | 0.030 0.723 0.361 | 19 | 18.418 | +0.582 | 19.52 | 1.67 | 0.00 |
| Hg | 1 | 0.454 0.998 0.536 | 20 | 19.517 | +0.483 | 27.09 | 1.86 | 0.00 |
| Cl1 | 1 | 0.191 0.773 0.460 | 7 | 7.742 | -0.742 | 30.31 | 1.93 | 0.00 |
| Cl2 | 1 | 0.351 0.292 0.453 | 7 | 7.784 | -0.784 | 32.28 | 1.98 | 0.00 |
| Cl3 | 1 | 0.845 0.113 0.530 | 7 | 7.600 | -0.600 | 31.22 | 1.95 | 0.00 |
| Cl4 | 1 | 0.682 0.644 0.528 | 7 | 7.715 | -0.715 | 32.20 | 1.97 | 0.00 |
| Cl5 | 1 | 0.271 0.631 0.910 | 7 | 7.805 | -0.805 | 34.54 | 2.02 | 0.00 |
| Cl6 | 1 | 0.297 0.133 0.912 | 7 | 7.805 | -0.805 | 34.62 | 2.02 | 0.00 |
| Cl7 | 1 | 0.718 0.040 0.100 | 7 | 7.809 | -0.809 | 35.57 | 2.04 | 0.00 |
| Cl8 | 1 | 0.842 0.528 0.102 | 7 | 7.810 | -0.810 | 36.26 | 2.05 | 0.00 |
| Cl9 | 1 | 0.349 0.220 0.632 | 7 | 7.703 | -0.703 | 30.76 | 1.94 | 0.00 |
| Cl10 | 1 | 0.248 0.689 0.635 | 7 | 7.668 | -0.668 | 27.48 | 1.87 | 0.00 |
| Cl11 | 1 | 0.851 0.413 0.385 | 7 | 7.781 | -0.781 | 32.29 | 1.98 | 0.00 |
| Cl12 | 1 | 0.692 0.914 0.376 | 7 | 7.784 | -0.784 | 31.27 | 1.95 | 0.00 |
| Cl13 | 1 | 0.770 0.148 0.818 | 7 | 7.806 | -0.806 | 34.79 | 2.03 | 0.00 |
| Cl14 | 1 | 0.804 0.654 0.820 | 7 | 7.804 | -0.804 | 34.68 | 2.02 | 0.00 |
| Cl15 | 1 | 0.345 0.623 0.182 | 7 | 7.815 | -0.815 | 33.09 | 1.99 | 0.00 |
| Cl16 | 1 | 0.222 0.089 0.181 | 7 | 7.808 | -0.808 | 32.53 | 1.98 | 0.00 |
| Cl17 | 1 | 0.238 0.819 0.045 | 7 | 7.803 | -0.803 | 34.59 | 2.02 | 0.00 |
| Cl18 | 1 | 0.319 0.323 0.046 | 7 | 7.804 | -0.804 | 34.73 | 2.02 | 0.00 |
| Cl19 | 1 | 0.777 0.318 0.955 | 7 | 7.808 | -0.808 | 35.17 | 2.03 | 0.00 |
| Cl20 | 1 | 0.789 0.818 0.957 | 7 | 7.808 | -0.808 | 35.24 | 2.03 | 0.00 |
| Cl21 | 1 | 0.263 0.893 0.771 | 7 | 7.806 | -0.806 | 35.53 | 2.04 | 0.00 |
| Cl22 | 1 | 0.333 0.394 0.771 | 7 | 7.806 | -0.806 | 34.73 | 2.02 | 0.00 |
| Cl23 | 1 | 0.649 0.210 0.244 | 7 | 7.816 | -0.816 | 33.62 | 2.00 | 0.00 |
| Cl24 | 1 | 0.850 0.743 0.241 | 7 | 7.800 | -0.800 | 32.95 | 1.99 | 0.00 |
| Cl25 | 1 | 0.201 0.041 0.325 | 7 | 7.788 | -0.788 | 30.01 | 1.93 | 0.00 |
| Cl26 | 1 | 0.377 0.574 0.325 | 7 | 7.776 | -0.776 | 28.94 | 1.90 | 0.00 |
| Cl27 | 1 | 0.849 0.362 0.681 | 7 | 7.726 | -0.726 | 31.51 | 1.96 | 0.00 |
| Cl28 | 1 | 0.783 0.874 0.677 | 7 | 7.747 | -0.747 | 31.48 | 1.96 | 0.00 |

For an error bar the charges were found again in r²SCAN with lighter settings: 500 eV, a 4×3×1 mesh, a grid of 90×108×360 points and no rVV10.

```
* Integrated atomic properties
# Integrable properties 1 to 4
# Id   cp   ncp   Name  Z   mult     Volume            Pop             Lap          electrons
  1    1    1      Na   11  --   5.89159083E+01  1.02814535E+01  2.24104485E-01  6.13363263E+00
  2    2    2      Na   11  --   6.18942914E+01  1.01948433E+01  6.67786330E-02  6.12187113E+00
  3    3    3      Cl   17  --   2.04520332E+02  1.73799957E+01 -2.67665891E-01  7.74310942E+00
  4    4    4      Cl   17  --   2.18021091E+02  1.72639542E+01 -5.53614715E-01  7.78527361E+00
  5    5    5      Cl   17  --   2.10446536E+02  1.87454290E+01 -9.97543073E-01  7.60381449E+00
  6    6    6      Cl   17  --   2.17360059E+02  1.72810576E+01  2.69642835E-01  7.71794876E+00
  7    7    7      Cl   17  --   2.32979993E+02  1.72625851E+01  1.14453259E-01  7.80489798E+00
  8    8    8      Cl   17  --   2.33563098E+02  1.74083887E+01  4.68629550E-02  7.80531558E+00
  9    9    9      Cl   17  --   2.39872668E+02  1.73478649E+01 -2.05408853E-01  7.80837838E+00
  10   10   10     Cl   17  --   2.44529085E+02  1.79881337E+01  6.73752544E-02  7.80925740E+00
  11   11   11     Cl   17  --   2.07899149E+02  1.71737367E+01  2.93312119E-01  7.70491233E+00
  12   12   12     Cl   17  --   1.85361344E+02  1.70582439E+01 -1.70648558E-01  7.66937794E+00
  13   13   13     Cl   17  --   2.17539260E+02  1.71023663E+01  2.12260635E-02  7.78065411E+00
  14   14   14     Cl   17  --   2.10656758E+02  1.73692633E+01  3.27742679E-01  7.78345859E+00
  15   15   15     Cl   17  --   2.34749803E+02  1.75126595E+01  1.36894026E-02  7.80616959E+00
  16   16   16     Cl   17  --   2.33966657E+02  1.72861130E+01 -1.77962903E-01  7.80350370E+00
  17   17   17     Cl   17  --   2.23132252E+02  1.77034484E+01 -2.55915665E-01  7.81380167E+00
  18   18   18     Cl   17  --   2.19324913E+02  1.78737130E+01  8.56003687E-02  7.80663168E+00
  19   19   19     Cl   17  --   2.33490666E+02  1.73122452E+01  3.96638068E-03  7.80402990E+00
  20   20   20     Cl   17  --   2.34388444E+02  1.77144453E+01  5.32400084E-02  7.80410561E+00
  21   21   21     Cl   17  --   2.37146866E+02  1.85522380E+01  2.33726003E-01  7.80841445E+00
  22   22   22     Cl   17  --   2.37656868E+02  1.75467905E+01 -6.42290333E-02  7.80785757E+00
  23   23   23     Cl   17  --   2.39690032E+02  1.72849580E+01  7.61326759E-02  7.80627714E+00
  24   24   24     Cl   17  --   2.34316743E+02  1.73635227E+01  1.01955727E-01  7.80575923E+00
  25   25   25     Cl   17  --   2.26839201E+02  1.72875139E+01 -3.29591129E-01  7.81500223E+00
  26   26   26     Cl   17  --   2.22020534E+02  1.73206376E+01 -9.75951443E-02  7.79872430E+00
  27   27   27     Cl   17  --   2.02343659E+02  1.77595661E+01 -2.63970616E-02  7.78750544E+00
  28   28   28     Cl   17  --   1.95194715E+02  2.11110288E+01  3.84173533E-01  7.77600778E+00
  29   29   29     Cl   17  --   2.12354345E+02  1.75827086E+01 -6.85672634E-02  7.72661194E+00
  30   30   30     Cl   17  --   2.12415448E+02  1.70480823E+01  8.09874866E-02  7.74707402E+00
  31   31   31     K    19  --   1.39506610E+02  1.79226791E+01  8.18027707E-02  8.13928845E+00
  32   32   32     K    19  --   1.36031565E+02  1.78150444E+01 -1.13922221E-01  8.14336086E+00
  33   33   33     Ca   20  --   8.85880389E+01  1.85132365E+01  1.90772858E-01  8.41626390E+00
  34   34   34     Ca   20  --   8.94968285E+01  1.76996242E+01  1.00652616E-01  8.40306878E+00
  35   35   35     Ca   20  --   9.11470949E+01  1.83909731E+01  5.84836295E-02  8.39542615E+00
  36   36   36     Ca   20  --   9.05742636E+01  1.75247219E+01  1.14150824E-02  8.39312260E+00
  37   37   37     Ca   20  --   9.12809675E+01  1.80130336E+01  4.67433875E-03  8.39025927E+00
  38   38   38     Ca   20  --   9.15723398E+01  1.75833295E+01 -1.07545289E-01  8.39268926E+00
  39   39   39     Ca   20  --   9.00844037E+01  1.75160481E+01  2.53985267E-02  8.40016884E+00
  40   40   40     Ca   20  --   9.30853204E+01  1.79042429E+01 -5.12145696E-02  8.38230570E+00
  41   41   41     Ca   20  --   9.06683883E+01  1.74833642E+01 -2.12593990E-02  8.39340970E+00
  42   42   42     Ca   20  --   9.09828244E+01  2.11204069E+01 -1.82757751E-01  8.39242814E+00
  43   43   43     Ag   47  --   1.48096163E+02  4.45707459E+01 -5.08123364E-01  1.84165206E+01
  44   44   44     Ag   47  --   1.41581321E+02  4.61948255E+01  8.23974349E-02  1.84194763E+01
  45   45   45     Ag   47  --   1.31635645E+02  4.59776059E+01  2.12298056E-01  1.84173070E+01
  46   46   46     Hg   80  --   1.82677148E+02  8.43336922E+01  9.67096701E-01  1.95155258E+01
------------------------------------------------------------------------------------------------
  Sum                            8.12959964E+03  9.52680561E+02 -3.84992038E-12  4.05000000E+02
```

critic2 took 12.5 s, reading the grids included, with 16 threads (AMD EPYC).

The error bar is the size of the change in each element's mean. It covers the settings, but neither the functional nor the choice of how to divide space.

| Element | First run (e) | Lighter settings (e) | ± |
| --- | --- | --- | --- |
| K | +0.857 | +0.859 | 0.002 |
| Na | +0.872 | +0.872 | 0.000 |
| Ca | +1.605 | +1.604 | 0.001 |
| Ag | +0.580 | +0.582 | 0.002 |
| Hg | +0.483 | +0.485 | 0.001 |
| Cl | -0.776 | -0.776 | 0.000 |

Hirshfeld's rule divides space otherwise. It shares the density at each point among the atoms in proportion to their free, neutral densities, and usually gives smaller charges. Here it was applied to the smooth valence density of the first run.

```
* Integrated atomic properties
# Integrable properties 1 to 4
# Id   cp   ncp   Name  Z   mult     Volume            Pop             Lap          electrons
  1    1    1      Na   11  --   1.33223498E+02  1.08246279E+01  1.35481121E+00  6.82520147E+00
  2    2    2      Na   11  --   1.43636528E+02  1.08970077E+01  1.56670076E+00  6.83492961E+00
  3    3    3      Cl   17  --   1.53175623E+02  1.78840871E+01 -1.13311277E+00  7.20123178E+00
  4    4    4      Cl   17  --   1.57621717E+02  1.69188196E+01 -1.24209997E+00  7.20518920E+00
  5    5    5      Cl   17  --   1.62520795E+02  1.68924624E+01 -7.43098739E-01  7.18053126E+00
  6    6    6      Cl   17  --   1.59355367E+02  1.71472223E+01 -1.03608900E+00  7.20630014E+00
  7    7    7      Cl   17  --   1.59114897E+02  1.71538655E+01 -1.50052657E+00  7.14578712E+00
  8    8    8      Cl   17  --   1.58885445E+02  1.72944889E+01 -1.50791025E+00  7.14406959E+00
  9    9    9      Cl   17  --   1.59991189E+02  1.71443434E+01 -1.53247823E+00  7.13801989E+00
  10   10   10     Cl   17  --   1.61416326E+02  1.71792840E+01 -1.53507332E+00  7.13669278E+00
  11   11   11     Cl   17  --   1.56796730E+02  1.77295719E+01 -1.02390408E+00  7.21551534E+00
  12   12   12     Cl   17  --   1.42886934E+02  1.72692282E+01 -9.09245556E-01  7.16796256E+00
  13   13   13     Cl   17  --   1.54364489E+02  1.75750924E+01 -1.23729570E+00  7.17701299E+00
  14   14   14     Cl   17  --   1.49697704E+02  1.72611481E+01 -1.29853950E+00  7.15983660E+00
  15   15   15     Cl   17  --   1.59619156E+02  1.69495372E+01 -1.49659032E+00  7.14937530E+00
  16   16   16     Cl   17  --   1.59212844E+02  1.68452728E+01 -1.49569182E+00  7.14372301E+00
  17   17   17     Cl   17  --   1.53702612E+02  1.68948977E+01 -1.53075307E+00  7.14574430E+00
  18   18   18     Cl   17  --   1.52951555E+02  1.68072224E+01 -1.50663015E+00  7.14471043E+00
  19   19   19     Cl   17  --   1.59054536E+02  1.70054000E+01 -1.48978278E+00  7.14882442E+00
  20   20   20     Cl   17  --   1.59236179E+02  1.71028468E+01 -1.49341202E+00  7.14819658E+00
  21   21   21     Cl   17  --   1.59861929E+02  1.69420082E+01 -1.50664221E+00  7.14559953E+00
  22   22   22     Cl   17  --   1.60389506E+02  1.69742892E+01 -1.50246540E+00  7.14695576E+00
  23   23   23     Cl   17  --   1.62743785E+02  1.68940064E+01 -1.48811481E+00  7.15147967E+00
  24   24   24     Cl   17  --   1.59923837E+02  1.71977224E+01 -1.49186238E+00  7.14992444E+00
  25   25   25     Cl   17  --   1.57474113E+02  1.76929661E+01 -1.43482248E+00  7.17390678E+00
  26   26   26     Cl   17  --   1.56422691E+02  1.96087429E+01 -1.39846360E+00  7.18488107E+00
  27   27   27     Cl   17  --   1.49094944E+02  1.70209359E+01 -1.21709233E+00  7.19896328E+00
  28   28   28     Cl   17  --   1.43016584E+02  1.68116184E+01 -1.33764695E+00  7.14549843E+00
  29   29   29     Cl   17  --   1.55382833E+02  1.70533453E+01 -1.17243789E+00  7.15037299E+00
  30   30   30     Cl   17  --   1.53145302E+02  1.75099930E+01 -1.22119739E+00  7.17267960E+00
  31   31   31     K    19  --   2.24323743E+02  1.84989318E+01  1.81359739E+00  8.83227644E+00
  32   32   32     K    19  --   2.14441815E+02  1.89978878E+01  1.62916085E+00  8.79233197E+00
  33   33   33     Ca   20  --   2.15271881E+02  1.96813585E+01  3.14714104E+00  9.77729733E+00
  34   34   34     Ca   20  --   2.32469788E+02  1.95460771E+01  2.96996098E+00  9.72173829E+00
  35   35   35     Ca   20  --   2.37420173E+02  1.91575818E+01  2.95181048E+00  9.70057279E+00
  36   36   36     Ca   20  --   2.39542997E+02  1.94487125E+01  2.99527792E+00  9.71060337E+00
  37   37   37     Ca   20  --   2.40823630E+02  1.94924037E+01  2.99348506E+00  9.70430012E+00
  38   38   38     Ca   20  --   2.42444207E+02  1.95078092E+01  3.11139242E+00  9.73672005E+00
  39   39   39     Ca   20  --   2.31316547E+02  2.14670384E+01  3.09323875E+00  9.74394946E+00
  40   40   40     Ca   20  --   2.14087160E+02  1.94416134E+01  3.05679927E+00  9.70822282E+00
  41   41   41     Ca   20  --   2.42714976E+02  1.94355861E+01  2.98467169E+00  9.70678627E+00
  42   42   42     Ca   20  --   2.42776568E+02  2.09878250E+01  2.97754566E+00  9.70452182E+00
  43   43   43     Ag   47  --   1.75950708E+02  4.55399772E+01  2.29201668E-01  1.87549598E+01
  44   44   44     Ag   47  --   1.69699309E+02  4.56903677E+01  2.83359114E-01  1.87578084E+01
  45   45   45     Ag   47  --   1.56314230E+02  4.51150194E+01  1.49060462E-01  1.87338042E+01
  46   46   46     Hg   80  --   1.96082256E+02  7.53822862E+01  1.75764608E-01  1.96749913E+01
------------------------------------------------------------------------------------------------
  Sum                            8.12959964E+03  9.51872530E+02  4.60297106E-10  4.05000000E+02
```

critic2 took 49.0 s, reading the grids included, with 16 threads (AMD EPYC).

| Element | Valence | Mean N | Hirshfeld charge (e) | Bader charge (e) |
| --- | --- | --- | --- | --- |
| K | 9 | 8.812 | +0.188 | +0.857 |
| Na | 7 | 6.830 | +0.170 | +0.872 |
| Ca | 10 | 9.721 | +0.279 | +1.605 |
| Ag | 19 | 18.749 | +0.251 | +0.580 |
| Hg | 20 | 19.675 | +0.325 | +0.483 |
| Cl | 7 | 7.164 | -0.164 | -0.776 |

The nominal charges are oxidation states that were assumed with the composition, and not calculated, so they need not be this structure's. Against them the mean Bader charges are K +0.86 for +1 (86%), Na +0.87 for +1 (87%), Ca +1.60 for +2 (80%), Ag +0.58 for +1 (58%), Hg +0.48 for +1 (48%) and Cl -0.78 for -1 (78%).

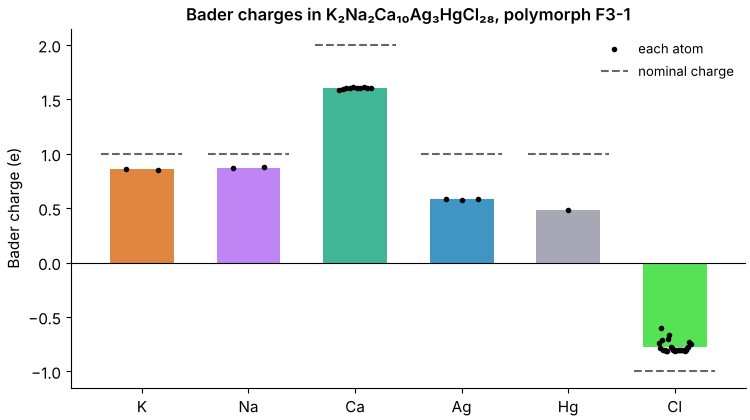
The Bader charge of each atom (dots) and each element's mean (bars), with the assumed nominal charges (dashed).

Neighbours are pairs with no third atom in the sphere that they span, and within 1.2 times either atom's nearest distance, with each distance scaled by the two covalent radii. A contact with under a fifth of the density of the densest one between the same elements is left out, as is one whose line dips twice. Along each pair's straight line the density of all electrons was interpolated, and its least value found. That lies close to the bond critical point of an unbent bond. It is low where closed shells touch, and higher where electrons are shared. Its place divides the distance into two radii.

| Pair | Distance (Å) | In the cell | Least density (e/Å³) | First radius (Å) | Second radius (Å) |
| --- | --- | --- | --- | --- | --- |
| Hg–Cl3 | 2.692 | 1 | 0.310 | 1.35 | 1.35 |
| Ag2–Cl3 | 2.466 | 1 | 0.421 | 1.21 | 1.26 |
| Ag1–Cl27 | 2.505 | 1 | 0.387 | 1.23 | 1.28 |
| Ag2–Cl10 | 2.531 | 1 | 0.363 | 1.24 | 1.29 |
| Ag1–Cl10 | 2.539 | 1 | 0.353 | 1.24 | 1.29 |
| Ag1–Cl4 | 2.578 | 1 | 0.327 | 1.26 | 1.31 |
| Ag3–Cl11 | 2.631 | 1 | 0.298 | 1.29 | 1.34 |
| Ag3–Cl12 | 2.667 | 1 | 0.278 | 1.31 | 1.36 |
| Ag3–Cl26 | 2.686 | 1 | 0.268 | 1.32 | 1.37 |
| Ag2–Cl9 | 2.690 | 1 | 0.265 | 1.32 | 1.37 |
| Ag3–Cl25 | 2.722 | 1 | 0.247 | 1.33 | 1.39 |
| Ag3–Cl1 | 2.733 | 1 | 0.245 | 1.34 | 1.39 |
| Ag1–Cl28 | 2.793 | 1 | 0.214 | 1.37 | 1.42 |
| Ag2–Cl28 | 2.845 | 1 | 0.190 | 1.37 | 1.48 |
| Ag2–Hg | 2.779 | 1 | 0.292 | 1.36 | 1.42 |
| Ca1–Cl4 | 2.662 | 1 | 0.222 | 1.22 | 1.44 |
| Ca6–Cl9 | 2.664 | 1 | 0.224 | 1.23 | 1.44 |
| Ca7–Cl10 | 2.679 | 1 | 0.216 | 1.23 | 1.45 |
| Ca2–Cl16 | 2.689 | 1 | 0.209 | 1.24 | 1.45 |
| Ca1–Cl1 | 2.698 | 1 | 0.210 | 1.24 | 1.46 |
| Ca2–Cl24 | 2.702 | 1 | 0.208 | 1.24 | 1.46 |
| Ca5–Cl13 | 2.707 | 1 | 0.200 | 1.25 | 1.46 |
| Ca9–Cl17 | 2.707 | 1 | 0.199 | 1.25 | 1.46 |
| Ca4–Cl14 | 2.708 | 1 | 0.199 | 1.25 | 1.46 |
| Ca7–Cl14 | 2.708 | 1 | 0.201 | 1.25 | 1.46 |
| Ca4–Cl22 | 2.710 | 1 | 0.202 | 1.25 | 1.46 |
| Ca8–Cl24 | 2.713 | 1 | 0.201 | 1.25 | 1.47 |
| Ca1–Cl12 | 2.714 | 1 | 0.200 | 1.25 | 1.47 |
| Ca10–Cl18 | 2.715 | 1 | 0.195 | 1.25 | 1.47 |
| Ca1–Cl2 | 2.716 | 1 | 0.200 | 1.25 | 1.47 |
| Ca3–Cl23 | 2.716 | 1 | 0.201 | 1.25 | 1.47 |
| Ca7–Cl27 | 2.718 | 1 | 0.199 | 1.25 | 1.47 |
| Ca10–Cl5 | 2.719 | 1 | 0.198 | 1.25 | 1.47 |
| Ca2–Cl7 | 2.720 | 1 | 0.192 | 1.25 | 1.47 |
| Ca3–Cl18 | 2.724 | 1 | 0.194 | 1.25 | 1.47 |
| Ca3–Cl8 | 2.724 | 1 | 0.191 | 1.25 | 1.47 |
| Ca9–Cl20 | 2.724 | 1 | 0.192 | 1.25 | 1.47 |
| Ca2–Cl17 | 2.725 | 1 | 0.194 | 1.25 | 1.47 |
| Ca10–Cl19 | 2.725 | 1 | 0.192 | 1.25 | 1.47 |
| Ca9–Cl6 | 2.728 | 1 | 0.193 | 1.25 | 1.47 |
| Ca5–Cl21 | 2.729 | 1 | 0.193 | 1.26 | 1.47 |
| Ca5–Cl6 | 2.730 | 1 | 0.189 | 1.26 | 1.47 |
| Ca4–Cl5 | 2.735 | 1 | 0.187 | 1.26 | 1.48 |
| Ca6–Cl28 | 2.736 | 1 | 0.189 | 1.26 | 1.48 |
| Ca8–Cl25 | 2.738 | 1 | 0.193 | 1.26 | 1.48 |
| Ca7–Cl22 | 2.740 | 1 | 0.184 | 1.26 | 1.48 |
| Ca2–Cl8 | 2.741 | 1 | 0.186 | 1.26 | 1.48 |
| Ca3–Cl16 | 2.742 | 1 | 0.186 | 1.26 | 1.48 |
| Ca9–Cl7 | 2.743 | 1 | 0.186 | 1.26 | 1.48 |
| Ca4–Cl13 | 2.748 | 1 | 0.184 | 1.26 | 1.48 |
| Ca3–Cl15 | 2.753 | 1 | 0.180 | 1.27 | 1.49 |
| Ca8–Cl26 | 2.754 | 1 | 0.182 | 1.27 | 1.49 |
| Ca10–Cl17 | 2.754 | 1 | 0.181 | 1.27 | 1.49 |
| Ca4–Cl6 | 2.756 | 1 | 0.180 | 1.27 | 1.49 |
| Ca9–Cl19 | 2.756 | 1 | 0.181 | 1.27 | 1.49 |
| Ca10–Cl20 | 2.756 | 1 | 0.180 | 1.27 | 1.49 |
| Ca9–Cl18 | 2.757 | 1 | 0.180 | 1.27 | 1.49 |
| Ca10–Cl8 | 2.757 | 1 | 0.180 | 1.27 | 1.49 |
| Ca5–Cl14 | 2.761 | 1 | 0.178 | 1.27 | 1.49 |
| Ca6–Cl21 | 2.761 | 1 | 0.175 | 1.27 | 1.49 |
| Ca6–Cl27 | 2.761 | 1 | 0.179 | 1.27 | 1.49 |
| Ca4–Cl19 | 2.763 | 1 | 0.178 | 1.27 | 1.49 |
| Ca2–Cl15 | 2.764 | 1 | 0.178 | 1.27 | 1.49 |
| Ca7–Cl21 | 2.765 | 1 | 0.177 | 1.27 | 1.49 |
| Ca5–Cl5 | 2.767 | 1 | 0.176 | 1.27 | 1.49 |
| Ca3–Cl7 | 2.769 | 1 | 0.175 | 1.27 | 1.50 |
| Ca8–Cl23 | 2.770 | 1 | 0.178 | 1.27 | 1.50 |
| Ca5–Cl20 | 2.771 | 1 | 0.175 | 1.27 | 1.50 |
| Ca6–Cl13 | 2.773 | 1 | 0.173 | 1.28 | 1.50 |
| Ca1–Cl11 | 2.776 | 1 | 0.176 | 1.28 | 1.50 |
| Ca7–Cl28 | 2.781 | 1 | 0.173 | 1.28 | 1.50 |
| Ca6–Cl22 | 2.788 | 1 | 0.167 | 1.28 | 1.51 |
| Ca1–Cl26 | 2.799 | 1 | 0.164 | 1.29 | 1.51 |
| Ca8–Cl16 | 2.909 | 1 | 0.130 | 1.31 | 1.60 |
| Ca8–Cl15 | 2.918 | 1 | 0.124 | 1.31 | 1.60 |
| Na1–Cl12 | 2.684 | 1 | 0.104 | 1.10 | 1.58 |
| Na1–Cl25 | 2.685 | 1 | 0.109 | 1.10 | 1.58 |
| Na1–Cl11 | 2.699 | 1 | 0.105 | 1.11 | 1.59 |
| Na1–Cl2 | 2.745 | 1 | 0.095 | 1.13 | 1.62 |
| Na2–Cl3 | 2.747 | 1 | 0.093 | 1.13 | 1.62 |
| Na2–Cl1 | 2.747 | 1 | 0.092 | 1.13 | 1.62 |
| Na2–Cl2 | 2.763 | 1 | 0.088 | 1.13 | 1.63 |
| Na1–Cl26 | 2.772 | 1 | 0.086 | 1.14 | 1.64 |
| Na2–Cl11 | 2.773 | 1 | 0.086 | 1.14 | 1.64 |
| Na1–Cl23 | 2.804 | 1 | 0.080 | 1.15 | 1.65 |
| Na2–Cl25 | 2.826 | 1 | 0.076 | 1.16 | 1.67 |
| Na2–Cl12 | 2.879 | 1 | 0.068 | 1.18 | 1.70 |
| K2–Cl23 | 2.983 | 1 | 0.110 | 1.40 | 1.58 |
| K2–Cl25 | 3.019 | 1 | 0.104 | 1.42 | 1.60 |
| K1–Cl10 | 3.070 | 1 | 0.092 | 1.44 | 1.63 |
| K1–Cl4 | 3.075 | 1 | 0.091 | 1.45 | 1.63 |
| K2–Cl24 | 3.087 | 1 | 0.089 | 1.45 | 1.64 |
| K2–Cl26 | 3.097 | 1 | 0.086 | 1.46 | 1.64 |
| K1–Cl3 | 3.109 | 1 | 0.085 | 1.46 | 1.65 |
| K1–Cl9 | 3.126 | 1 | 0.081 | 1.47 | 1.66 |
| K1–Cl1 | 3.138 | 1 | 0.080 | 1.47 | 1.66 |
| K1–Cl2 | 3.162 | 1 | 0.076 | 1.49 | 1.68 |
| K2–Cl15 | 3.188 | 1 | 0.073 | 1.50 | 1.69 |
| K2–Cl16 | 3.218 | 1 | 0.066 | 1.51 | 1.71 |
| K2–Cl11 | 3.311 | 1 | 0.056 | 1.56 | 1.75 |
| K1–Cl27 | 3.639 | 1 | 0.028 | 1.67 | 1.97 |
| Ca1–Ag3 | 3.653 | 1 | 0.050 | 1.61 | 2.05 |
| Ca1–Ag3 | 3.796 | 1 | 0.049 | 1.67 | 2.13 |
| Na2–Ag3 | 3.359 | 1 | 0.036 | 1.34 | 2.02 |
| Na1–Ca1 | 3.521 | 1 | 0.036 | 1.44 | 2.08 |
| Na1–Ca8 | 3.709 | 1 | 0.035 | 1.45 | 2.26 |
| K1–Ag2 | 3.691 | 1 | 0.035 | 1.70 | 1.99 |
| K2–Ag3 | 3.716 | 1 | 0.030 | 1.71 | 2.01 |
| K1–Ag1 | 3.862 | 1 | 0.026 | 1.78 | 2.09 |
| Na1–Na2 | 3.842 | 1 | 0.029 | 2.38 | 1.46 |
| Na1–Na2 | 3.864 | 1 | 0.031 | 2.43 | 1.43 |
| K2–Ca3 | 4.209 | 1 | 0.022 | 1.89 | 2.31 |
| K2–Na1 | 3.911 | 1 | 0.022 | 1.99 | 1.92 |

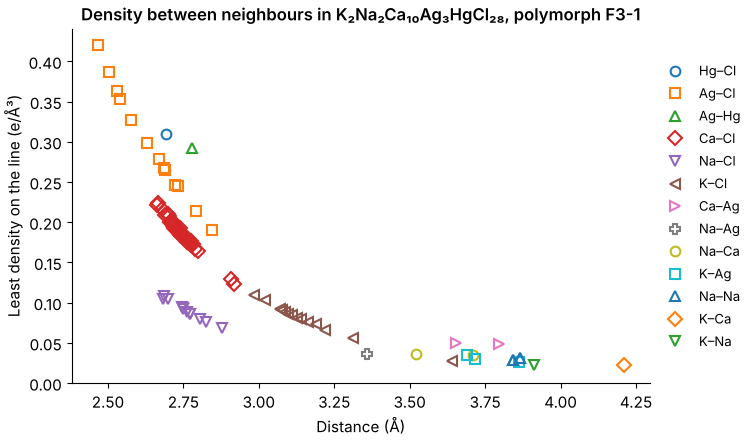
The least electron density on the straight line between each pair of neighbours, against their distance.

This is the density in e/Å³ along the densest contact of each pair of elements, against the share of the way from the first atom to the second.

| Share | Hg–Cl, 2.69 Å | Ag–Cl, 2.47 Å | Ag–Hg, 2.78 Å | Ca–Cl, 2.66 Å | Na–Cl, 2.68 Å | K–Cl, 2.98 Å | Ca–Ag, 3.65 Å | Na–Ag, 3.36 Å | Na–Ca, 3.52 Å | K–Ag, 3.69 Å | Na–Na, 3.86 Å | K–Ca, 4.21 Å | K–Na, 3.91 Å |
| --- | --- | --- | --- | --- | --- | --- | --- | --- | --- | --- | --- | --- | --- |
| 0.15 | 24.3 | 18.9 | 15.6 | 6.08 | 7.51 | 4.31 | 3.91 | 3.41 | 2.81 | 3.31 | 1.87 | 2.52 | 2.97 |
| 0.20 | 10.6 | 11.6 | 8.11 | 4.14 | 2.62 | 2.87 | 1.61 | 0.912 | 0.712 | 1.6 | 0.422 | 0.967 | 1.29 |
| 0.25 | 4.69 | 5.72 | 3.49 | 2.27 | 0.921 | 1.53 | 0.557 | 0.259 | 0.198 | 0.64 | 0.112 | 0.324 | 0.478 |
| 0.30 | 2.08 | 2.6 | 1.52 | 1.11 | 0.345 | 0.736 | 0.193 | 0.0868 | 0.0704 | 0.242 | 0.0461 | 0.108 | 0.17 |
| 0.35 | 0.993 | 1.23 | 0.741 | 0.534 | 0.157 | 0.344 | 0.0831 | 0.043 | 0.0412 | 0.0961 | 0.0347 | 0.0425 | 0.0658 |
| 0.40 | 0.54 | 0.666 | 0.428 | 0.294 | 0.11 | 0.173 | 0.0543 | 0.0358 | 0.0361 | 0.0469 | 0.0339 | 0.025 | 0.033 |
| 0.45 | 0.356 | 0.456 | 0.313 | 0.226 | 0.124 | 0.115 | 0.0505 | 0.0406 | 0.0366 | 0.0348 | 0.0347 | 0.0221 | 0.024 |
| 0.50 | 0.31 | 0.424 | 0.295 | 0.249 | 0.179 | 0.118 | 0.0563 | 0.0532 | 0.0386 | 0.0388 | 0.0346 | 0.0237 | 0.0222 |
| 0.55 | 0.352 | 0.5 | 0.353 | 0.342 | 0.279 | 0.17 | 0.0704 | 0.0782 | 0.0426 | 0.0542 | 0.0332 | 0.0264 | 0.0225 |
| 0.60 | 0.479 | 0.673 | 0.522 | 0.509 | 0.446 | 0.28 | 0.101 | 0.131 | 0.0547 | 0.0878 | 0.0313 | 0.0303 | 0.0232 |
| 0.65 | 0.713 | 0.952 | 0.912 | 0.777 | 0.711 | 0.48 | 0.174 | 0.25 | 0.0967 | 0.163 | 0.0314 | 0.04 | 0.0259 |
| 0.70 | 1.07 | 1.34 | 1.83 | 1.17 | 1.1 | 0.814 | 0.365 | 0.56 | 0.237 | 0.348 | 0.043 | 0.079 | 0.0385 |
| 0.75 | 1.55 | 1.77 | 4.09 | 1.65 | 1.59 | 1.31 | 0.941 | 1.44 | 0.67 | 0.894 | 0.11 | 0.239 | 0.101 |
| 0.80 | 2.03 | 2.29 | 9.49 | 2.13 | 2.08 | 1.87 | 2.81 | 4.07 | 1.84 | 2.67 | 0.421 | 0.845 | 0.394 |
| 0.85 | 3.86 | 5.61 | 22 | 4.07 | 3.92 | 2.81 | 8.63 | 10.9 | 4.19 | 8.32 | 1.87 | 2.7 | 1.77 |

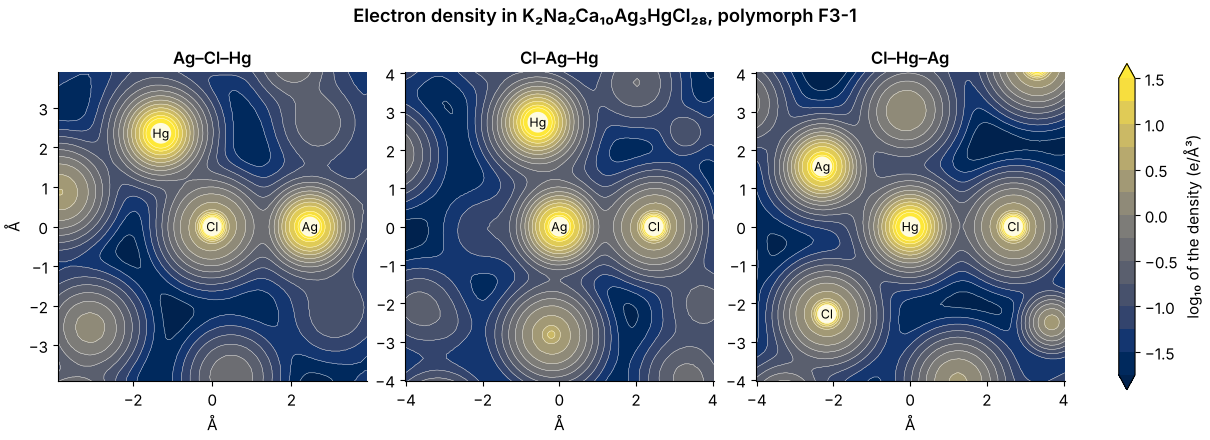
The density of all electrons in planes through Ag–Cl–Hg, Cl–Ag–Hg and Cl–Hg–Ag, with contours a quarter of a decade apart. Atoms within 0.35 Å of a plane are labelled.

The electron localisation function, ELF, is near 1 where electrons pair, 0.5 in a uniform gas, and near 0 between closed shells. It was found from the smooth valence orbitals, as the mean of the two spins', on a grid of 40×48×150 points, so it is only qualitative near a nucleus, and means nothing inside the cores. These are its values along the same lines.

| Share | Hg–Cl | Ag–Cl | Ag–Hg | Ca–Cl | Na–Cl | K–Cl | Ca–Ag | Na–Ag | Na–Ca | K–Ag | Na–Na | K–Ca | K–Na |
| --- | --- | --- | --- | --- | --- | --- | --- | --- | --- | --- | --- | --- | --- |
| 0.25 | 0.55 | 0.59 | 0.54 | 0.85 | 0.33 | 0.86 | 0.64 | 0.20 | 0.12 | 0.80 | 0.04 | 0.68 | 0.76 |
| 0.30 | 0.45 | 0.48 | 0.42 | 0.76 | 0.17 | 0.80 | 0.20 | 0.03 | 0.01 | 0.56 | 0.01 | 0.25 | 0.41 |
| 0.35 | 0.34 | 0.32 | 0.29 | 0.43 | 0.04 | 0.51 | 0.03 | 0.01 | 0.01 | 0.15 | 0.01 | 0.03 | 0.07 |
| 0.40 | 0.22 | 0.18 | 0.21 | 0.13 | 0.02 | 0.14 | 0.02 | 0.01 | 0.02 | 0.02 | 0.02 | 0.01 | 0.01 |
| 0.45 | 0.16 | 0.13 | 0.18 | 0.08 | 0.12 | 0.04 | 0.03 | 0.03 | 0.02 | 0.01 | 0.02 | 0.01 | 0.01 |
| 0.50 | 0.19 | 0.21 | 0.20 | 0.24 | 0.47 | 0.07 | 0.05 | 0.06 | 0.02 | 0.03 | 0.02 | 0.02 | 0.01 |
| 0.55 | 0.37 | 0.46 | 0.25 | 0.60 | 0.74 | 0.36 | 0.07 | 0.08 | 0.02 | 0.07 | 0.02 | 0.02 | 0.02 |
| 0.60 | 0.63 | 0.72 | 0.30 | 0.81 | 0.83 | 0.71 | 0.09 | 0.12 | 0.02 | 0.11 | 0.02 | 0.01 | 0.01 |
| 0.65 | 0.81 | 0.83 | 0.36 | 0.86 | 0.87 | 0.84 | 0.13 | 0.18 | 0.04 | 0.16 | 0.01 | 0.01 | 0.01 |
| 0.70 | 0.86 | 0.86 | 0.44 | 0.88 | 0.88 | 0.88 | 0.21 | 0.28 | 0.26 | 0.23 | 0.01 | 0.04 | 0.01 |
| 0.75 | 0.85 | 0.83 | 0.52 | 0.87 | 0.87 | 0.89 | 0.35 | 0.43 | 0.69 | 0.35 | 0.05 | 0.32 | 0.05 |

| Pair | Mean ELF where the density is least |
| --- | --- |
| Hg–Cl | 0.19 |
| Ag–Cl | 0.13 |
| Ag–Hg | 0.20 |
| Ca–Cl | 0.08 |
| Na–Cl | 0.02 |
| K–Cl | 0.03 |
| Ca–Ag | 0.03 |
| Na–Ag | 0.01 |
| Na–Ca | 0.02 |
| K–Ag | 0.01 |
| Na–Na | 0.01 |
| K–Ca | 0.01 |
| K–Na | 0.01 |

Its maxima above 0.6 that lie over 0.45 Å from every nucleus mark bonding pairs, lone pairs, or the closed outer shell of an anion or a cation. One this close to a heavy atom can lie inside its core. In a void with almost no density the function is unreliable. Those over 0.5 Å beyond the nearest atom's covalent radius aren't listed. This is the highest beside each site.

| Nearest site | ELF | Fractional position | Distance (Å) | Next nearest | Its distance (Å) |
| --- | --- | --- | --- | --- | --- |
| Cl3 | 0.90 | 0.825 0.208 0.540 | 0.78 | K1 | 2.58 |
| Cl10 | 0.90 | 0.200 0.625 0.613 | 0.81 | K1 | 2.27 |
| Cl27 | 0.90 | 0.925 0.333 0.660 | 0.75 | Ag1 | 2.81 |
| Cl1 | 0.90 | 0.125 0.708 0.480 | 0.78 | K1 | 2.43 |
| Cl25 | 0.90 | 0.125 0.104 0.307 | 0.81 | K2 | 2.29 |
| Cl11 | 0.89 | 0.925 0.354 0.407 | 0.83 | Na2 | 2.08 |
| Cl16 | 0.89 | 0.150 0.146 0.200 | 0.80 | K2 | 2.46 |
| Cl4 | 0.89 | 0.800 0.667 0.527 | 0.79 | K1 | 2.53 |
| Cl23 | 0.89 | 0.775 0.208 0.247 | 0.82 | K2 | 2.27 |
| Cl26 | 0.89 | 0.350 0.479 0.313 | 0.82 | Na1 | 2.31 |
| Cl20 | 0.89 | 0.700 0.771 0.940 | 0.82 | Ca9 | 2.90 |
| Cl19 | 0.89 | 0.850 0.250 0.940 | 0.81 | Ca9 | 2.92 |
| Cl9 | 0.89 | 0.300 0.312 0.620 | 0.80 | K1 | 2.43 |
| Cl6 | 0.89 | 0.200 0.188 0.920 | 0.79 | Ca5 | 2.81 |
| Cl5 | 0.89 | 0.350 0.688 0.927 | 0.81 | Ca10 | 2.86 |
| Cl14 | 0.89 | 0.725 0.729 0.813 | 0.78 | Ca5 | 2.82 |
| Cl24 | 0.89 | 0.875 0.646 0.253 | 0.79 | K2 | 2.35 |
| Cl13 | 0.89 | 0.850 0.208 0.800 | 0.80 | Ca6 | 2.84 |
| Cl2 | 0.89 | 0.250 0.250 0.440 | 0.81 | Na2 | 1.98 |
| Cl12 | 0.89 | 0.625 0.854 0.400 | 0.83 | Ca1 | 1.99 |
| Cl21 | 0.89 | 0.350 0.833 0.787 | 0.80 | Ca5 | 2.88 |
| Cl15 | 0.89 | 0.400 0.667 0.207 | 0.80 | Ca8 | 2.17 |
| Cl28 | 0.89 | 0.850 0.812 0.700 | 0.84 | Ca7 | 1.98 |
| Cl22 | 0.89 | 0.375 0.312 0.753 | 0.82 | Ca6 | 1.99 |
| Cl18 | 0.89 | 0.225 0.271 0.060 | 0.78 | Ca10 | 2.76 |
| Cl8 | 0.89 | 0.900 0.500 0.073 | 0.83 | Ca10 | 1.98 |
| Cl17 | 0.89 | 0.325 0.750 0.053 | 0.79 | Ca9 | 2.82 |
| Cl7 | 0.89 | 0.675 0.125 0.113 | 0.78 | Ca3 | 1.99 |
| K1 | 0.88 | 0.075 0.458 0.520 | 0.69 | Cl2 | 2.78 |
| K2 | 0.88 | 0.975 0.354 0.280 | 0.69 | Cl23 | 2.59 |
| Ca8 | 0.88 | 0.525 0.875 0.280 | 0.64 | Cl24 | 2.55 |
| Ca1 | 0.87 | 0.500 0.604 0.407 | 0.59 | Cl26 | 2.21 |
| Ca6 | 0.87 | 0.600 0.083 0.740 | 0.60 | Cl13 | 2.32 |
| Ca3 | 0.87 | 0.575 0.354 0.160 | 0.62 | Cl23 | 2.30 |
| Ca2 | 0.87 | 0.075 0.771 0.153 | 0.60 | Cl15 | 2.19 |
| Ca5 | 0.87 | 0.000 0.938 0.887 | 0.62 | Cl20 | 2.30 |
| Ca10 | 0.87 | 0.100 0.583 0.013 | 0.62 | Cl17 | 2.19 |
| Ca4 | 0.87 | 0.475 0.354 0.873 | 0.59 | Cl6 | 2.18 |
| Ca9 | 0.87 | 0.450 0.083 0.007 | 0.58 | Cl18 | 2.28 |
| Ca7 | 0.87 | 0.075 0.688 0.740 | 0.60 | Cl21 | 2.18 |
| Ag2 | 0.63 | 0.125 0.917 0.593 | 0.53 | Cl10 | 2.09 |
| Ag3 | 0.63 | 0.100 0.688 0.360 | 0.53 | Cl26 | 2.19 |
| Ag1 | 0.62 | 0.675 0.542 0.640 | 0.52 | Cl27 | 1.99 |
| Hg | 0.60 | 0.525 0.021 0.533 | 0.49 | Cl3 | 2.20 |

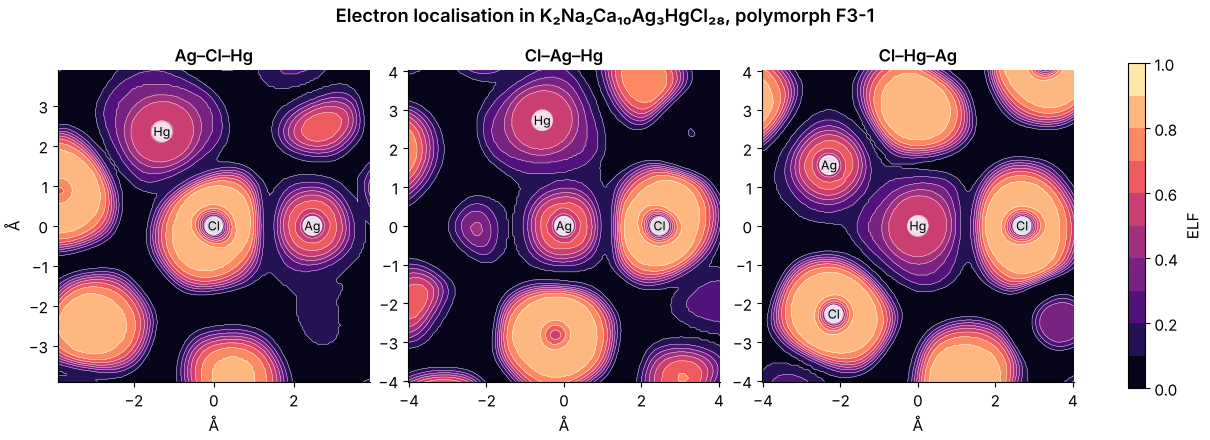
The electron localisation function of the valence electrons in planes through Ag–Cl–Hg, Cl–Ag–Hg and Cl–Hg–Ag. Atoms within 0.35 Å of a plane are labelled, and values inside their cores mean nothing. Any specks or ragged edges where the density is low are numerical noise.

VASP averages an electron's electrostatic energy in the smooth density over a small sphere round each nucleus. Between atoms of one element, a lower energy tends to bind the core electrons more tightly. It isn't a core level, which also feels exchange and correlation, and the true shape of the atom's own shells inside its sphere. So calculated core levels can split by more or less. These are VASP's values in eV, with the atoms in order of atomic number.

```
 average (electrostatic) potential at core
       1 -50.5432       2 -50.4797       3-150.3517       4-150.3106       5-150.7061
       6-150.3769       7-150.8129       8-150.8362       9-150.9542      10-151.0115
      11-150.2789      12-150.8758      13-150.5321      14-150.6058      15-150.6887
      16-150.7725      17-150.8976      18-150.8534      19-150.8254      20-150.8567
      21-150.8701      22-150.8520      23-150.6466      24-150.6519      25-150.6514
      26-150.5372      27-150.4150      28-150.8469      29-150.6900      30-150.6365
      31 -82.8068      32 -83.0228      33-100.6911      34-101.1277      35-101.3072
      36-101.1542      37-101.2078      38-100.9427      39-100.9441      40-101.3556
      41-101.2544      42-101.2806      43 -95.2291      44 -95.7905      45 -95.2020
      46 -97.0825
```

| Site | Energy at the core (eV) | Below the element's mean (eV) | Madelung potential of the Bader charges (V) | Of the nominal charges (V) |
| --- | --- | --- | --- | --- |
| K1 | -82.807 | -0.11 | -7.63 | -9.41 |
| K2 | -83.023 | +0.11 | -7.07 | -8.68 |
| Na1 | -50.543 | +0.03 | -8.16 | -10.25 |
| Na2 | -50.480 | -0.03 | -8.74 | -10.84 |
| Ca1 | -100.691 | -0.44 | -12.67 | -16.24 |
| Ca2 | -101.128 | 0.00 | -12.10 | -15.05 |
| Ca3 | -101.307 | +0.18 | -12.11 | -15.06 |
| Ca4 | -101.154 | +0.03 | -12.36 | -15.32 |
| Ca5 | -101.208 | +0.08 | -12.37 | -15.31 |
| Ca6 | -100.943 | -0.18 | -12.99 | -16.33 |
| Ca7 | -100.944 | -0.18 | -12.65 | -15.96 |
| Ca8 | -101.356 | +0.23 | -12.27 | -15.31 |
| Ca9 | -101.254 | +0.13 | -12.13 | -14.94 |
| Ca10 | -101.281 | +0.15 | -12.13 | -14.94 |
| Ag1 | -95.229 | -0.18 | -6.74 | -10.24 |
| Ag2 | -95.790 | +0.38 | -6.44 | -9.67 |
| Ag3 | -95.202 | -0.21 | -6.30 | -9.71 |
| Hg | -97.082 | 0.00 | -5.44 | -8.94 |
| Cl1 | -150.352 | -0.34 | +5.88 | +8.02 |
| Cl2 | -150.311 | -0.38 | +6.29 | +7.70 |
| Cl3 | -150.706 | +0.02 | +3.65 | +6.57 |
| Cl4 | -150.377 | -0.31 | +5.13 | +7.46 |
| Cl5 | -150.813 | +0.12 | +8.01 | +10.05 |
| Cl6 | -150.836 | +0.15 | +8.04 | +10.09 |
| Cl7 | -150.954 | +0.26 | +8.33 | +10.44 |
| Cl8 | -151.012 | +0.32 | +8.33 | +10.42 |
| Cl9 | -150.279 | -0.41 | +5.00 | +7.50 |
| Cl10 | -150.876 | +0.18 | +5.35 | +8.50 |
| Cl11 | -150.532 | -0.16 | +6.45 | +7.88 |
| Cl12 | -150.606 | -0.09 | +6.70 | +8.38 |
| Cl13 | -150.689 | 0.00 | +7.78 | +9.62 |
| Cl14 | -150.773 | +0.08 | +7.95 | +9.91 |
| Cl15 | -150.898 | +0.21 | +8.10 | +9.94 |
| Cl16 | -150.853 | +0.16 | +8.09 | +9.96 |
| Cl17 | -150.825 | +0.13 | +8.20 | +10.35 |
| Cl18 | -150.857 | +0.17 | +8.18 | +10.31 |
| Cl19 | -150.870 | +0.18 | +8.15 | +10.23 |
| Cl20 | -150.852 | +0.16 | +8.12 | +10.19 |
| Cl21 | -150.647 | -0.04 | +7.55 | +9.36 |
| Cl22 | -150.652 | -0.04 | +7.60 | +9.38 |
| Cl23 | -150.651 | -0.04 | +7.58 | +8.98 |
| Cl24 | -150.537 | -0.15 | +7.22 | +9.05 |
| Cl25 | -150.415 | -0.28 | +6.68 | +8.17 |
| Cl26 | -150.847 | +0.16 | +7.27 | +9.18 |
| Cl27 | -150.690 | 0.00 | +6.03 | +8.25 |
| Cl28 | -150.637 | -0.05 | +6.09 | +8.50 |

The Madelung potentials are Ewald sums over point charges at the other nuclei. A higher one binds electrons more tightly, but it leaves out the atom's own charge and the shapes of its neighbours, so it need not follow small shifts. Their energy, E = ½ Σ qV, is -4.29 eV per atom with the Bader charges and -6.97 with the nominal ones.

## Thermal conductivity of the lattice of polymorph F3-1

The phonons here are calculated in the learned interatomic potential that was used for the structure search.

Phonons carry heat in two ways. Each mode travels as a particle until it is scattered, which gives κ = Σ c·v·v·τ/V from its heat capacity c, group velocity v and lifetime τ. Where branches lie closer together than their widths, heat also passes between them like a wave. That second part, the coherence, comes from the terms of the Green–Kubo formula that join two different branches at one wave vector, each weighted by a Lorentzian of their difference in frequency with the sum of their widths. It is negligible in simple crystals, but its share grows with temperature, and it can dominate in large or soft cells. Both need the modes' widths, and so the cubic part of the energy.

### Polymorph F3-1

The structure (46 atoms in the primitive cell) is at rest in the potential, and its harmonic constants come from a supercell of 1702 atoms.

#### How anharmonic it is

Six supercells were drawn at each temperature from the harmonic phonons' own distribution of displacements, with zero-point motion and without modes under 0.3 THz. The measure is the rms of the force that the harmonic constants miss, over the rms of the whole force. The test's supercell is smaller than the phonons', and has harmonic constants of its own. Perturbation theory is taken here to be rough where that passes 0.4.

| T (K) | All atoms | Na | Cl | K | Ca | Ag | Hg |
| --- | --- | --- | --- | --- | --- | --- | --- |
| 100 | 0.249 | 0.261 | 0.245 | 0.261 | 0.216 | 0.438 | 0.290 |
| 300 | 0.434 | 0.467 | 0.412 | 0.492 | 0.347 | 0.696 | 0.559 |
| 600 | 0.696 | 0.624 | 0.668 | 0.565 | 0.686 | 0.861 | 0.760 |

#### Third-order force constants

Each atom of the primitive cell was moved by ±0.03 Å along each axis, together with each atom within 6.35 Å of it, in a supercell of 184 atoms. That took 65,376 supercells. From the force F on a third atom, Φ = −[F(+,+) − F(+,−) − F(−,+) + F(−,−)]/(4h²), where h is the step. The constants were kept for the 35,854 ordered sets of three atoms, the first in the primitive cell, that all lie within that range of one another. They should not depend on the order of the three, and averaging over the orders changed them by 1.89%. They should also sum to zero over any one atom, since moving the whole crystal costs nothing. The cut-off breaks that rule slightly, and restoring it changed them by 1.16%.

#### Widths

A mode decays into two others, or merges with one, at a rate given by the golden rule, and its width is that rate over 2π. The sum runs over a mesh of 147 wave vectors, of which 74 are distinct, with tetrahedra for the conservation of energy. Natural isotopes add a width that doesn't depend on temperature. Widths here are full widths in THz, and a lifetime is τ = 1/(2π × width). These are the optical modes at Γ. The rule fails for a mode that is wider than its frequency, and overstates the isotopes' width in a flat branch. No separate long-range electric term is added to the phonons, so the splitting of longitudinal from transverse optical modes is missing at Γ and rough near it.

| Mode | THz | Width at 100 K | 300 K | 600 K | From isotopes | Lifetime at 300 K (ps) |
| --- | --- | --- | --- | --- | --- | --- |
| 4 | 0.39 | 0.0436 | 0.1400 | 0.2822 | 0.0000 | 1.14 |
| 5 | 0.66 | 0.0452 | 0.1437 | 0.2891 | 0.0000 | 1.11 |
| 6 | 0.72 | 0.0082 | 0.0274 | 0.0556 | 0.0000 | 5.79 |
| 7 | 0.76 | 0.0269 | 0.0843 | 0.1693 | 0.0000 | 1.89 |
| 8 | 0.81 | 0.0259 | 0.0822 | 0.1654 | 0.0000 | 1.94 |
| 9 | 0.92 | 0.0431 | 0.1396 | 0.2815 | 0.0001 | 1.14 |
| 10 | 1.03 | 0.0269 | 0.0873 | 0.1763 | 0.0001 | 1.82 |
| 11 | 1.04 | 0.0541 | 0.1728 | 0.3480 | 0.0001 | 0.920 |
| 12 | 1.11 | 0.0238 | 0.0804 | 0.1630 | 0.0002 | 1.97 |
| 13 | 1.15 | 0.0444 | 0.1430 | 0.2883 | 0.0001 | 1.11 |
| 14 | 1.22 | 0.0528 | 0.1678 | 0.3377 | 0.0002 | 0.948 |
| 15 | 1.26 | 0.0420 | 0.1361 | 0.2745 | 0.0002 | 1.17 |
| 16 | 1.37 | 0.0471 | 0.1513 | 0.3050 | 0.0003 | 1.05 |
| 17 | 1.43 | 0.0268 | 0.0892 | 0.1806 | 0.0005 | 1.77 |
| 18 | 1.47 | 0.0441 | 0.1416 | 0.2855 | 0.0006 | 1.12 |
| 19 | 1.57 | 0.0323 | 0.1052 | 0.2125 | 0.0008 | 1.50 |
| 20 | 1.64 | 0.0634 | 0.2002 | 0.4027 | 0.0006 | 0.793 |
| 21 | 1.69 | 0.0664 | 0.2109 | 0.4246 | 0.0005 | 0.753 |
| 22 | 1.80 | 0.1385 | 0.4266 | 0.8559 | 0.0004 | 0.373 |
| 23 | 1.85 | 0.0907 | 0.2852 | 0.5734 | 0.0012 | 0.556 |
| 24 | 1.90 | 0.1918 | 0.5909 | 1.1856 | 0.0008 | 0.269 |
| 25 | 1.95 | 0.1006 | 0.3130 | 0.6288 | 0.0009 | 0.507 |
| 26 | 2.07 | 0.0680 | 0.2184 | 0.4402 | 0.0012 | 0.725 |
| 27 | 2.08 | 0.2130 | 0.6532 | 1.3100 | 0.0015 | 0.243 |
| 28 | 2.16 | 0.1094 | 0.3421 | 0.6877 | 0.0008 | 0.464 |
| 29 | 2.21 | 0.1127 | 0.3487 | 0.7001 | 0.0007 | 0.455 |
| 30 | 2.26 | 0.0985 | 0.3155 | 0.6357 | 0.0007 | 0.503 |
| 31 | 2.29 | 0.0696 | 0.2223 | 0.4479 | 0.0010 | 0.713 |
| 32 | 2.32 | 0.1203 | 0.3742 | 0.7516 | 0.0015 | 0.424 |
| 33 | 2.39 | 0.0807 | 0.2556 | 0.5145 | 0.0020 | 0.618 |
| 34 | 2.44 | 0.0760 | 0.2453 | 0.4948 | 0.0015 | 0.645 |
| 35 | 2.47 | 0.1020 | 0.3179 | 0.6388 | 0.0017 | 0.498 |
| 36 | 2.54 | 0.0721 | 0.2296 | 0.4625 | 0.0020 | 0.687 |
| 37 | 2.55 | 0.0694 | 0.2222 | 0.4479 | 0.0022 | 0.709 |
| 38 | 2.64 | 0.0779 | 0.2458 | 0.4945 | 0.0031 | 0.639 |
| 39 | 2.69 | 0.0787 | 0.2503 | 0.5040 | 0.0017 | 0.632 |
| 40 | 2.74 | 0.0729 | 0.2325 | 0.4684 | 0.0016 | 0.680 |
| 41 | 2.76 | 0.0791 | 0.2525 | 0.5087 | 0.0027 | 0.624 |
| 42 | 2.79 | 0.0799 | 0.2601 | 0.5251 | 0.0015 | 0.608 |
| 43 | 2.86 | 0.0617 | 0.2006 | 0.4049 | 0.0026 | 0.784 |
| 44 | 2.89 | 0.0860 | 0.2839 | 0.5739 | 0.0016 | 0.557 |
| 45 | 2.94 | 0.1134 | 0.3565 | 0.7169 | 0.0019 | 0.444 |
| 46 | 2.97 | 0.0782 | 0.2505 | 0.5048 | 0.0018 | 0.631 |
| 47 | 3.00 | 0.0490 | 0.1574 | 0.3173 | 0.0023 | 0.997 |
| 48 | 3.02 | 0.0461 | 0.1480 | 0.2985 | 0.0015 | 1.06 |
| 49 | 3.06 | 0.0666 | 0.2115 | 0.4260 | 0.0016 | 0.747 |
| 50 | 3.09 | 0.0778 | 0.2506 | 0.5055 | 0.0019 | 0.630 |
| 51 | 3.18 | 0.0515 | 0.1707 | 0.3454 | 0.0032 | 0.915 |
| 52 | 3.25 | 0.0984 | 0.3073 | 0.6177 | 0.0025 | 0.514 |
| 53 | 3.26 | 0.1048 | 0.3406 | 0.6874 | 0.0022 | 0.464 |
| 54 | 3.33 | 0.0837 | 0.2711 | 0.5472 | 0.0017 | 0.583 |
| 55 | 3.33 | 0.0717 | 0.2297 | 0.4632 | 0.0016 | 0.688 |
| 56 | 3.43 | 0.1337 | 0.4167 | 0.8375 | 0.0026 | 0.380 |
| 57 | 3.44 | 0.1005 | 0.3186 | 0.6414 | 0.0019 | 0.497 |
| 58 | 3.49 | 0.0601 | 0.1941 | 0.3916 | 0.0016 | 0.813 |
| 59 | 3.58 | 0.0862 | 0.2757 | 0.5556 | 0.0013 | 0.575 |
| 60 | 3.62 | 0.0858 | 0.2712 | 0.5459 | 0.0039 | 0.579 |
| 61 | 3.66 | 0.1344 | 0.4175 | 0.8386 | 0.0025 | 0.379 |
| 62 | 3.83 | 0.2585 | 0.8002 | 1.6064 | 0.0047 | 0.198 |
| 63 | 3.86 | 0.1936 | 0.6006 | 1.2060 | 0.0020 | 0.264 |
| 64 | 3.96 | 0.1695 | 0.5202 | 1.0436 | 0.0046 | 0.303 |
| 65 | 4.04 | 0.2423 | 0.7430 | 1.4903 | 0.0027 | 0.213 |
| 66 | 4.09 | 0.4793 | 1.4440 | 2.8903 | 0.0080 | 0.110 |
| 67 | 4.18 | 0.1770 | 0.5346 | 1.0708 | 0.0045 | 0.295 |
| 68 | 4.21 | 0.1029 | 0.3171 | 0.6367 | 0.0036 | 0.496 |
| 69 | 4.38 | 0.2273 | 0.6846 | 1.3708 | 0.0029 | 0.231 |
| 70 | 4.43 | 0.1802 | 0.5485 | 1.0996 | 0.0037 | 0.288 |
| 71 | 4.46 | 0.1835 | 0.5495 | 1.0996 | 0.0009 | 0.289 |
| 72 | 4.54 | 0.2054 | 0.6178 | 1.2367 | 0.0034 | 0.256 |
| 73 | 4.55 | 0.1308 | 0.4029 | 0.8088 | 0.0026 | 0.392 |
| 74 | 4.64 | 0.1201 | 0.3708 | 0.7446 | 0.0062 | 0.422 |
| 75 | 4.70 | 0.0779 | 0.2467 | 0.4970 | 0.0068 | 0.628 |
| 76 | 4.75 | 0.2005 | 0.6007 | 1.2021 | 0.0087 | 0.261 |
| 77 | 4.84 | 0.1038 | 0.3194 | 0.6412 | 0.0026 | 0.494 |
| 78 | 4.87 | 0.1449 | 0.4349 | 0.8707 | 0.0075 | 0.360 |
| 79 | 4.91 | 0.1735 | 0.5210 | 1.0430 | 0.0049 | 0.303 |
| 80 | 4.95 | 0.1206 | 0.3647 | 0.7308 | 0.0077 | 0.427 |
| 81 | 5.04 | 0.0666 | 0.2105 | 0.4241 | 0.0119 | 0.715 |
| 82 | 5.06 | 0.0913 | 0.2811 | 0.5645 | 0.0104 | 0.546 |
| 83 | 5.20 | 0.1418 | 0.4246 | 0.8499 | 0.0065 | 0.369 |
| 84 | 5.21 | 0.1309 | 0.3960 | 0.7935 | 0.0062 | 0.396 |
| 85 | 5.24 | 0.1144 | 0.3428 | 0.6862 | 0.0060 | 0.456 |
| 86 | 5.27 | 0.1058 | 0.3232 | 0.6484 | 0.0065 | 0.483 |
| 87 | 5.41 | 0.0920 | 0.2810 | 0.5637 | 0.0073 | 0.552 |
| 88 | 5.42 | 0.1392 | 0.4177 | 0.8360 | 0.0057 | 0.376 |
| 89 | 5.46 | 0.1439 | 0.4249 | 0.8492 | 0.0074 | 0.368 |
| 90 | 5.51 | 0.1954 | 0.5667 | 1.1300 | 0.0201 | 0.271 |
| 91 | 5.62 | 0.1275 | 0.3772 | 0.7540 | 0.0049 | 0.417 |
| 92 | 5.67 | 0.1164 | 0.3428 | 0.6849 | 0.0041 | 0.459 |
| 93 | 5.74 | 0.1255 | 0.3653 | 0.7289 | 0.0037 | 0.431 |
| 94 | 5.82 | 0.2169 | 0.6424 | 1.2838 | 0.0053 | 0.246 |
| 95 | 5.84 | 0.2462 | 0.7303 | 1.4596 | 0.0061 | 0.216 |
| 96 | 5.90 | 0.2525 | 0.7235 | 1.4408 | 0.0091 | 0.217 |
| 97 | 5.99 | 0.2541 | 0.7377 | 1.4709 | 0.0133 | 0.212 |
| 98 | 6.16 | 0.1457 | 0.4063 | 0.8068 | 0.0085 | 0.384 |
| 99 | 6.19 | 0.1257 | 0.3574 | 0.7113 | 0.0060 | 0.438 |
| 100 | 6.22 | 0.1551 | 0.4441 | 0.8843 | 0.0095 | 0.351 |
| 101 | 6.28 | 0.1403 | 0.4058 | 0.8092 | 0.0058 | 0.387 |
| 102 | 6.36 | 0.1425 | 0.4034 | 0.8025 | 0.0064 | 0.388 |
| 103 | 6.39 | 0.1053 | 0.3004 | 0.5982 | 0.0067 | 0.518 |
| 104 | 6.47 | 0.1043 | 0.2975 | 0.5923 | 0.0070 | 0.523 |
| 105 | 6.49 | 0.0811 | 0.2338 | 0.4660 | 0.0108 | 0.651 |
| 106 | 6.56 | 0.1111 | 0.3108 | 0.6175 | 0.0026 | 0.508 |
| 107 | 6.60 | 0.1146 | 0.3201 | 0.6358 | 0.0055 | 0.489 |
| 108 | 6.70 | 0.0840 | 0.2366 | 0.4704 | 0.0107 | 0.644 |
| 109 | 6.72 | 0.0894 | 0.2559 | 0.5097 | 0.0120 | 0.594 |
| 110 | 6.79 | 0.1101 | 0.3055 | 0.6062 | 0.0064 | 0.510 |
| 111 | 6.82 | 0.0740 | 0.2068 | 0.4107 | 0.0277 | 0.679 |
| 112 | 6.89 | 0.0832 | 0.2337 | 0.4646 | 0.0150 | 0.640 |
| 113 | 6.94 | 0.1384 | 0.3867 | 0.7678 | 0.0137 | 0.398 |
| 114 | 6.96 | 0.1411 | 0.3842 | 0.7609 | 0.0065 | 0.407 |
| 115 | 7.02 | 0.1156 | 0.3174 | 0.6292 | 0.0091 | 0.487 |
| 116 | 7.04 | 0.1055 | 0.2892 | 0.5731 | 0.0156 | 0.522 |
| 117 | 7.07 | 0.0947 | 0.2622 | 0.5203 | 0.0085 | 0.588 |
| 118 | 7.08 | 0.0989 | 0.2700 | 0.5349 | 0.0082 | 0.572 |
| 119 | 7.23 | 0.0994 | 0.2723 | 0.5396 | 0.0126 | 0.559 |
| 120 | 7.31 | 0.1038 | 0.2825 | 0.5594 | 0.0137 | 0.537 |
| 121 | 7.33 | 0.0847 | 0.2306 | 0.4566 | 0.0091 | 0.664 |
| 122 | 7.35 | 0.0720 | 0.1980 | 0.3926 | 0.0217 | 0.724 |
| 123 | 7.43 | 0.0918 | 0.2534 | 0.5025 | 0.0156 | 0.592 |
| 124 | 7.48 | 0.0969 | 0.2664 | 0.5281 | 0.0197 | 0.556 |
| 125 | 7.53 | 0.0838 | 0.2268 | 0.4487 | 0.0245 | 0.633 |
| 126 | 7.54 | 0.0873 | 0.2362 | 0.4673 | 0.0159 | 0.631 |
| 127 | 7.55 | 0.0669 | 0.1806 | 0.3573 | 0.0193 | 0.796 |
| 128 | 7.59 | 0.1033 | 0.2745 | 0.5420 | 0.0209 | 0.539 |
| 129 | 7.63 | 0.1022 | 0.2712 | 0.5354 | 0.0152 | 0.556 |
| 130 | 7.76 | 0.0775 | 0.2076 | 0.4103 | 0.0174 | 0.707 |
| 131 | 7.83 | 0.0896 | 0.2353 | 0.4640 | 0.0105 | 0.647 |
| 132 | 7.95 | 0.0896 | 0.2324 | 0.4575 | 0.0081 | 0.662 |
| 133 | 7.96 | 0.1347 | 0.3509 | 0.6911 | 0.0102 | 0.441 |
| 134 | 8.02 | 0.1363 | 0.3589 | 0.7077 | 0.0173 | 0.423 |
| 135 | 8.18 | 0.1022 | 0.2631 | 0.5174 | 0.0100 | 0.583 |
| 136 | 8.73 | 0.1148 | 0.2876 | 0.5634 | 0.0042 | 0.545 |
| 137 | 9.04 | 0.1730 | 0.4302 | 0.8420 | 0.0050 | 0.366 |
| 138 | 9.42 | 0.1186 | 0.2859 | 0.5571 | 0.0095 | 0.539 |

Over the whole mesh at 300 K, with the branches numbered by frequency and the means weighted by heat capacity:

| Branch | Mean THz | Heat capacity (kJ/(m³ K)) | Mean speed (km/s) | Mean width (THz) | Particle conductivity (mW/(m K)) |
| --- | --- | --- | --- | --- | --- |
| 1 | 0.48 | 11.3 | 0.621 | 0.1404 | 2.8 |
| 2 | 0.60 | 11.3 | 0.539 | 0.1172 | 6.6 |
| 3 | 0.68 | 11.3 | 0.445 | 0.1195 | 4.7 |
| 4 | 0.78 | 11.4 | 0.426 | 0.1606 | 2.6 |
| 5 | 0.86 | 11.4 | 0.382 | 0.1767 | 2.4 |
| 6 | 0.93 | 11.4 | 0.330 | 0.1786 | 0.9 |
| 7 | 1.00 | 11.4 | 0.401 | 0.1576 | 1.4 |
| 8 | 1.08 | 11.4 | 0.420 | 0.1896 | 1.5 |
| 9 | 1.16 | 11.4 | 0.434 | 0.2174 | 1.1 |
| 10 | 1.21 | 11.4 | 0.423 | 0.1829 | 0.9 |
| 11 | 1.28 | 11.3 | 0.575 | 0.1365 | 1.8 |
| 12 | 1.34 | 11.3 | 0.519 | 0.1268 | 1.6 |
| 13 | 1.38 | 11.3 | 0.527 | 0.1602 | 1.6 |
| 14 | 1.43 | 11.3 | 0.485 | 0.1813 | 1.4 |
| 15 | 1.48 | 11.3 | 0.508 | 0.1655 | 1.3 |
| 16 | 1.53 | 11.3 | 0.419 | 0.1773 | 0.8 |
| 17 | 1.57 | 11.3 | 0.430 | 0.1687 | 0.9 |
| 18 | 1.62 | 11.3 | 0.408 | 0.1733 | 0.9 |
| 19 | 1.66 | 11.3 | 0.389 | 0.1815 | 0.7 |
| 20 | 1.72 | 11.3 | 0.377 | 0.2075 | 0.6 |
| 21 | 1.78 | 11.3 | 0.365 | 0.2201 | 0.5 |
| 22 | 1.83 | 11.3 | 0.298 | 0.2693 | 0.3 |
| 23 | 1.87 | 11.3 | 0.305 | 0.2844 | 0.3 |
| 24 | 1.92 | 11.3 | 0.322 | 0.2890 | 0.3 |
| 25 | 1.96 | 11.3 | 0.325 | 0.2878 | 0.4 |
| 26 | 2.01 | 11.3 | 0.279 | 0.2963 | 0.2 |
| 27 | 2.06 | 11.3 | 0.303 | 0.2638 | 0.3 |
| 28 | 2.11 | 11.3 | 0.255 | 0.2413 | 0.2 |
| 29 | 2.15 | 11.3 | 0.294 | 0.2475 | 0.3 |
| 30 | 2.21 | 11.3 | 0.347 | 0.2410 | 0.4 |
| 31 | 2.26 | 11.3 | 0.315 | 0.2474 | 0.3 |
| 32 | 2.30 | 11.3 | 0.338 | 0.2395 | 0.4 |
| 33 | 2.36 | 11.3 | 0.348 | 0.2476 | 0.4 |
| 34 | 2.41 | 11.2 | 0.297 | 0.2339 | 0.3 |
| 35 | 2.45 | 11.2 | 0.321 | 0.2330 | 0.3 |
| 36 | 2.50 | 11.2 | 0.281 | 0.2232 | 0.3 |
| 37 | 2.55 | 11.2 | 0.342 | 0.2300 | 0.4 |
| 38 | 2.60 | 11.2 | 0.307 | 0.2333 | 0.3 |
| 39 | 2.64 | 11.2 | 0.310 | 0.2481 | 0.3 |
| 40 | 2.69 | 11.2 | 0.368 | 0.2372 | 0.4 |
| 41 | 2.73 | 11.2 | 0.327 | 0.2354 | 0.3 |
| 42 | 2.78 | 11.2 | 0.362 | 0.2460 | 0.4 |
| 43 | 2.83 | 11.2 | 0.354 | 0.2468 | 0.4 |
| 44 | 2.88 | 11.2 | 0.336 | 0.2340 | 0.4 |
| 45 | 2.92 | 11.2 | 0.395 | 0.2498 | 0.5 |
| 46 | 2.97 | 11.2 | 0.367 | 0.2554 | 0.4 |
| 47 | 3.02 | 11.2 | 0.439 | 0.2574 | 0.6 |
| 48 | 3.08 | 11.2 | 0.465 | 0.2608 | 0.6 |
| 49 | 3.13 | 11.2 | 0.491 | 0.2599 | 0.7 |
| 50 | 3.18 | 11.1 | 0.529 | 0.2720 | 0.8 |
| 51 | 3.24 | 11.1 | 0.491 | 0.2716 | 0.7 |
| 52 | 3.30 | 11.1 | 0.500 | 0.2841 | 0.7 |
| 53 | 3.35 | 11.1 | 0.519 | 0.2838 | 0.7 |
| 54 | 3.41 | 11.1 | 0.597 | 0.3175 | 0.8 |
| 55 | 3.48 | 11.1 | 0.541 | 0.3576 | 0.7 |
| 56 | 3.54 | 11.1 | 0.523 | 0.3998 | 0.6 |
| 57 | 3.59 | 11.1 | 0.541 | 0.3996 | 0.5 |
| 58 | 3.65 | 11.1 | 0.552 | 0.4318 | 0.7 |
| 59 | 3.72 | 11.1 | 0.494 | 0.4895 | 0.5 |
| 60 | 3.78 | 11.0 | 0.500 | 0.5659 | 0.4 |
| 61 | 3.85 | 11.0 | 0.479 | 0.6000 | 0.3 |
| 62 | 3.92 | 11.0 | 0.481 | 0.5937 | 0.4 |
| 63 | 3.98 | 11.0 | 0.421 | 0.5242 | 0.3 |
| 64 | 4.05 | 11.0 | 0.375 | 0.5423 | 0.2 |
| 65 | 4.12 | 11.0 | 0.311 | 0.6354 | 0.1 |
| 66 | 4.18 | 11.0 | 0.318 | 0.7515 | 0.1 |
| 67 | 4.23 | 11.0 | 0.297 | 0.6757 | 0.1 |
| 68 | 4.29 | 11.0 | 0.350 | 0.5497 | 0.2 |
| 69 | 4.35 | 10.9 | 0.423 | 0.5313 | 0.2 |
| 70 | 4.43 | 10.9 | 0.377 | 0.5195 | 0.2 |
| 71 | 4.51 | 10.9 | 0.361 | 0.5042 | 0.2 |
| 72 | 4.59 | 10.9 | 0.353 | 0.4637 | 0.2 |
| 73 | 4.64 | 10.9 | 0.351 | 0.4567 | 0.2 |
| 74 | 4.69 | 10.9 | 0.305 | 0.4513 | 0.1 |
| 75 | 4.73 | 10.9 | 0.254 | 0.4489 | 0.1 |
| 76 | 4.79 | 10.8 | 0.271 | 0.4736 | 0.1 |
| 77 | 4.83 | 10.8 | 0.274 | 0.4680 | 0.1 |
| 78 | 4.88 | 10.8 | 0.304 | 0.4108 | 0.2 |
| 79 | 4.92 | 10.8 | 0.314 | 0.4142 | 0.2 |
| 80 | 4.97 | 10.8 | 0.281 | 0.3816 | 0.2 |
| 81 | 5.02 | 10.8 | 0.277 | 0.3687 | 0.2 |
| 82 | 5.05 | 10.8 | 0.240 | 0.3916 | 0.1 |
| 83 | 5.10 | 10.8 | 0.291 | 0.3937 | 0.2 |
| 84 | 5.15 | 10.8 | 0.353 | 0.3906 | 0.2 |
| 85 | 5.19 | 10.8 | 0.358 | 0.3966 | 0.2 |
| 86 | 5.25 | 10.7 | 0.455 | 0.4020 | 0.4 |
| 87 | 5.30 | 10.7 | 0.437 | 0.3801 | 0.4 |
| 88 | 5.35 | 10.7 | 0.429 | 0.3944 | 0.3 |
| 89 | 5.41 | 10.7 | 0.491 | 0.4188 | 0.4 |
| 90 | 5.47 | 10.7 | 0.508 | 0.4139 | 0.6 |
| 91 | 5.52 | 10.7 | 0.455 | 0.4208 | 0.4 |
| 92 | 5.59 | 10.7 | 0.488 | 0.4235 | 0.5 |
| 93 | 5.65 | 10.6 | 0.430 | 0.4251 | 0.3 |
| 94 | 5.72 | 10.6 | 0.511 | 0.4574 | 0.4 |
| 95 | 5.78 | 10.6 | 0.481 | 0.4605 | 0.4 |
| 96 | 5.85 | 10.6 | 0.515 | 0.4804 | 0.5 |
| 97 | 5.92 | 10.6 | 0.418 | 0.5499 | 0.2 |
| 98 | 5.98 | 10.6 | 0.528 | 0.5136 | 0.4 |
| 99 | 6.04 | 10.5 | 0.457 | 0.5051 | 0.4 |
| 100 | 6.09 | 10.5 | 0.419 | 0.5075 | 0.3 |
| 101 | 6.16 | 10.5 | 0.410 | 0.4149 | 0.4 |
| 102 | 6.23 | 10.5 | 0.447 | 0.3795 | 0.4 |
| 103 | 6.30 | 10.5 | 0.404 | 0.3800 | 0.3 |
| 104 | 6.36 | 10.5 | 0.376 | 0.4252 | 0.3 |
| 105 | 6.43 | 10.4 | 0.347 | 0.4415 | 0.3 |
| 106 | 6.50 | 10.4 | 0.275 | 0.3885 | 0.2 |
| 107 | 6.63 | 10.4 | 0.180 | 0.3557 | 0.1 |
| 108 | 6.69 | 10.4 | 0.193 | 0.3177 | 0.1 |
| 109 | 6.73 | 10.3 | 0.179 | 0.3511 | 0.1 |
| 110 | 6.78 | 10.3 | 0.268 | 0.3202 | 0.2 |
| 111 | 6.83 | 10.3 | 0.207 | 0.3249 | 0.1 |
| 112 | 6.88 | 10.3 | 0.223 | 0.3087 | 0.1 |
| 113 | 6.93 | 10.3 | 0.180 | 0.3046 | 0.1 |
| 114 | 6.98 | 10.3 | 0.208 | 0.3031 | 0.1 |
| 115 | 7.02 | 10.3 | 0.210 | 0.2916 | 0.1 |
| 116 | 7.08 | 10.2 | 0.238 | 0.2906 | 0.1 |
| 117 | 7.12 | 10.2 | 0.256 | 0.2881 | 0.1 |
| 118 | 7.17 | 10.2 | 0.291 | 0.2821 | 0.2 |
| 119 | 7.22 | 10.2 | 0.245 | 0.2844 | 0.1 |
| 120 | 7.28 | 10.2 | 0.287 | 0.2696 | 0.2 |
| 121 | 7.34 | 10.2 | 0.250 | 0.2837 | 0.1 |
| 122 | 7.40 | 10.1 | 0.316 | 0.2658 | 0.3 |
| 123 | 7.45 | 10.1 | 0.268 | 0.2706 | 0.2 |
| 124 | 7.50 | 10.1 | 0.261 | 0.2821 | 0.2 |
| 125 | 7.55 | 10.1 | 0.291 | 0.2692 | 0.2 |
| 126 | 7.60 | 10.1 | 0.222 | 0.2655 | 0.1 |
| 127 | 7.65 | 10.1 | 0.269 | 0.2837 | 0.2 |
| 128 | 7.70 | 10.1 | 0.287 | 0.2760 | 0.2 |
| 129 | 7.77 | 10.0 | 0.352 | 0.2805 | 0.3 |
| 130 | 7.86 | 10.0 | 0.469 | 0.2855 | 0.5 |
| 131 | 7.96 | 10.0 | 0.561 | 0.2952 | 0.7 |
| 132 | 8.04 | 9.9 | 0.540 | 0.3059 | 0.6 |
| 133 | 8.15 | 9.9 | 0.750 | 0.3187 | 1.1 |
| 134 | 8.27 | 9.9 | 0.859 | 0.3320 | 1.4 |
| 135 | 8.40 | 9.8 | 0.866 | 0.3388 | 1.6 |
| 136 | 8.55 | 9.8 | 0.892 | 0.3405 | 1.5 |
| 137 | 8.77 | 9.7 | 1.351 | 0.3482 | 3.2 |
| 138 | 9.09 | 9.6 | 1.645 | 0.3328 | 4.6 |

The heat capacity comes to 1.49 MJ/(m³ K), and the last column to 0.0854 W/(m K). The mean mode moves at 0.40 km/s and has a width of 0.33 THz, against a mean spacing between branches of 9.63/138 = 0.070 THz. Weighted by the particle conductivity, the median speed is 0.81 km/s, the median lifetime 0.69 ps and the median mean free path 0.62 nm.

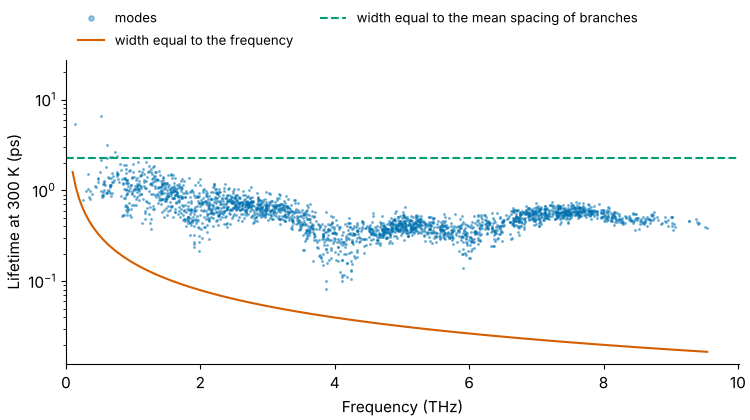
The lifetimes at 300 K of 2,500 modes of F3-1, picked at random from the mesh's distinct wave vectors. Modes below the dashed line overlap their neighbours, as do some above it where branches crowd. Below the solid line a mode would hardly oscillate, and none of those drawn lies there.

#### The conductivity

Conductivities are in W/(m K). x, y and z are the Cartesian axes in which the conventional cell's unit vectors are a = (1.000, 0.001, −0.001), b = (0.004, 1.000, 0.002), c = (0.017, 0.084, 0.996).

| T (K) | xx | yy | zz | yz | xz | xy | Mean as particles | Mean between branches | Mean in total | Width ÷ frequency, capped at 100%, mean by heat capacity |
| --- | --- | --- | --- | --- | --- | --- | --- | --- | --- | --- |
| 50 | 0.474 | 0.666 | 0.273 | 0.011 | −0.011 | −0.002 | 0.342 | 0.129 | 0.471 | 1.8% |
| 100 | 0.512 | 0.642 | 0.374 | 0.000 | −0.002 | −0.005 | 0.204 | 0.305 | 0.509 | 3.4% |
| 150 | 0.542 | 0.649 | 0.433 | −0.004 | −0.001 | −0.006 | 0.152 | 0.389 | 0.541 | 4.9% |
| 200 | 0.548 | 0.641 | 0.461 | −0.006 | −0.001 | −0.006 | 0.121 | 0.429 | 0.550 | 6.4% |
| 300 | 0.540 | 0.614 | 0.482 | −0.007 | 0.000 | −0.005 | 0.085 | 0.460 | 0.545 | 9.4% |
| 400 | 0.527 | 0.588 | 0.486 | −0.007 | 0.001 | −0.005 | 0.066 | 0.468 | 0.533 | 12.5% |
| 500 | 0.514 | 0.564 | 0.483 | −0.007 | 0.002 | −0.004 | 0.053 | 0.467 | 0.520 | 15.5% |
| 600 | 0.502 | 0.544 | 0.478 | −0.006 | 0.002 | −0.004 | 0.044 | 0.464 | 0.508 | 18.6% |
| 750 | 0.486 | 0.518 | 0.468 | −0.006 | 0.003 | −0.004 | 0.036 | 0.455 | 0.490 | 23.2% |
| 900 | 0.471 | 0.495 | 0.457 | −0.005 | 0.003 | −0.003 | 0.030 | 0.444 | 0.474 | 27.7% |

At 300 K the principal values are 0.482, 0.539 and 0.614, and the terms between branches give 84% of the mean. From 300 to 600 K the mean goes as T to the power −0.10, where particles with a classical heat capacity would give −1. The value at 50 K hangs on few modes, and is the least sure.

With the heat capacity C, the mean conductivity gives the diffusivity κ/C, which sets how fast a change of temperature spreads, and the effusivity √(κC), which sets how much heat a surface takes up.

| T (K) | κ (W/(m K)) | C (MJ/(m³ K)) | Diffusivity (mm²/s) | Effusivity (W √s/(m² K)) |
| --- | --- | --- | --- | --- |
| 100 | 0.509 | 1.07 | 0.474 | 740 |
| 300 | 0.545 | 1.49 | 0.365 | 900 |
| 600 | 0.508 | 1.55 | 0.328 | 890 |

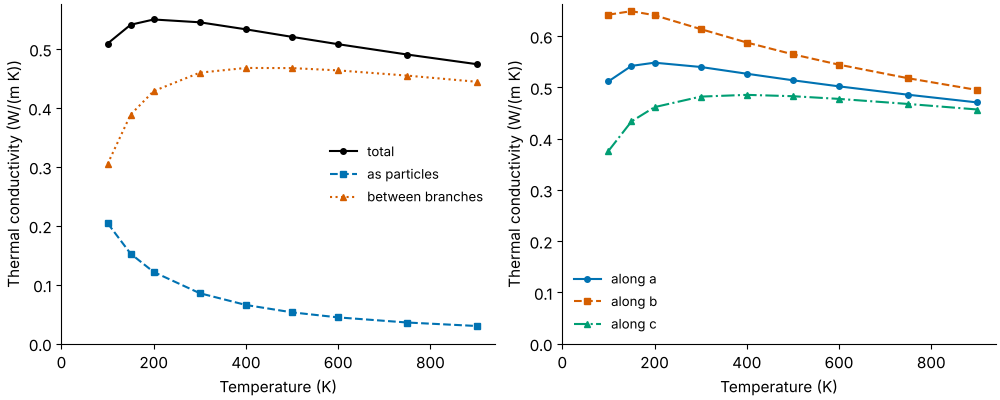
The lattice's thermal conductivity of F3-1, from the first run (on a mesh, with Lorentzian lines), as the mean over directions with its two parts (left), and in total along the conventional cell's axes (right).

#### Which phonons carry it

| Frequency (THz) | Particle conductivity at 300 K (mW/(m K)) |
| --- | --- |
| 0.00 to 0.48 | 9.0 |
| 0.48 to 0.96 | 12.4 |
| 0.96 to 1.44 | 10.0 |
| 1.44 to 1.92 | 6.3 |
| 1.92 to 2.40 | 3.1 |
| 2.40 to 2.87 | 3.7 |
| 2.87 to 3.35 | 5.2 |
| 3.35 to 3.83 | 4.7 |
| 3.83 to 4.31 | 1.8 |
| 4.31 to 4.79 | 1.4 |
| 4.79 to 5.27 | 1.9 |
| 5.27 to 5.75 | 3.2 |
| 5.75 to 6.23 | 2.7 |
| 6.23 to 6.71 | 1.4 |
| 6.71 to 7.19 | 1.1 |
| 7.19 to 7.67 | 1.7 |
| 7.67 to 8.14 | 3.1 |
| 8.14 to 8.62 | 5.7 |
| 8.62 to 9.10 | 4.8 |
| 9.10 to 9.58 | 2.1 |

| Mean free path up to (nm) | Share of the particle conductivity |
| --- | --- |
| 0.060 | 0.3% |
| 0.12 | 3.1% |
| 0.24 | 15.8% |
| 0.48 | 40.6% |
| 0.96 | 66.3% |
| 1.9 | 80.4% |
| 3.9 | 87.2% |
| 7.7 | 92.0% |

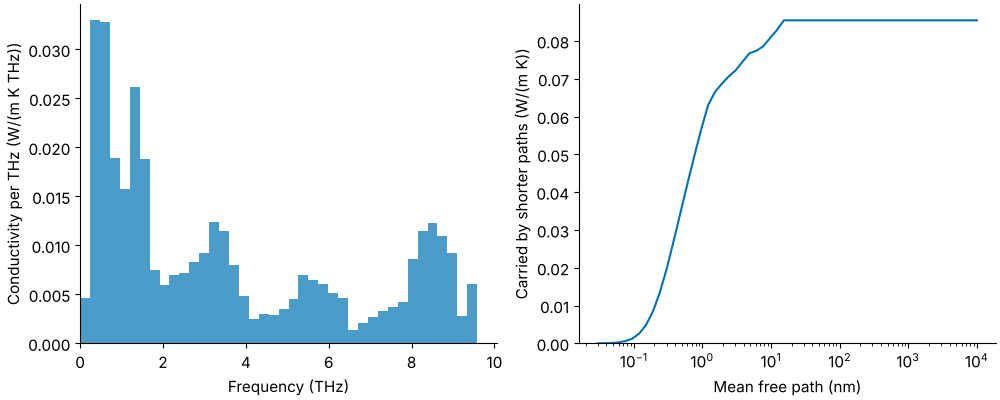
Which phonons of F3-1 carry the particle part of the conductivity at 300 K, by frequency (left) and accumulated over mean free path (right). Half of it comes from under 2.7 THz, and half from paths shorter than 0.62 nm.

Walls a distance L apart add a rate of about v/L to each mode. This is the mean conductivity with them, taking the terms between branches as unchanged, beside that of an isotopically pure crystal.

| T (K) | Large crystal | L = 10 nm | L = 30 nm | L = 100 nm | L = 1,000 nm | No isotopes |
| --- | --- | --- | --- | --- | --- | --- |
| 100 | 0.509 | 0.452 | 0.479 | 0.497 | 0.508 | 0.513 |
| 300 | 0.545 | 0.535 | 0.541 | 0.544 | 0.545 | 0.546 |
| 600 | 0.508 | 0.505 | 0.507 | 0.508 | 0.508 | 0.508 |

#### Convergence

At 300 K, as means over directions in W/(m K):

| Run | Wave vectors | Range of the constants (Å) | As particles | Between branches | Total |
| --- | --- | --- | --- | --- | --- |
| Main | 147 | 6.35 | 0.085 | 0.460 | 0.545 |
| Coarser mesh | 25 | 6.35 | 0.074 | 0.458 | 0.532 |
| Coarser mesh and shorter range | 25 | 5.21 | 0.072 | 0.459 | 0.531 |

The runs' differences give an error bar on the mean at 300 K. Where the finer mesh gives more, what a mesh misses is taken to go as its spacing.

| Source | Arithmetic | Change (W/(m K)) |
| --- | --- | --- |
| Mesh, carried on to an endless one | (0.545 − 0.532)/(∛(147/25) − 1) | 0.016 |
| Range of the constants | 0.531 − 0.532 | −0.001 |

The root of the sum of their squares is 0.016 W/(m K).

A finite mesh misses the longest sound waves, and relaxation times treat collisions that keep the crystal momentum as if they resisted the flow. Both tend to make the value too low, and leaving out four-phonon scattering and defects makes it too high.

### The polymorph's values

At 300 K the mean is 0.545 ± 0.016 W/(m K). That bar is the mean's alone, and covers the mesh and the range of the third-order constants, but those constants weren't tested against DFT for F3-1. It doesn't cover the harmonic supercell's size, four-phonon scattering, the shift of frequencies with temperature or defects, which may matter more.

At 300 K F3-1 conducts 0.540, 0.614 and 0.482 W/(m K) along its conventional axes a, b and c. Half of its particle part comes from mean free paths under 0.62 nm, and grains of 30 nm would bring the mean down to 0.541 W/(m K).

In F3-1 the modes' widths at 300 K average 9% of their frequencies, counting none as over 100%, and modes wider than their frequency hold 0.0% of the heat capacity. The theory takes the widths to be small, so the value is far rougher than its bar. This is the lattice's part alone. If it is a metal, as in the DFT that relaxed it, the electrons carry heat too and scatter the phonons, and both are left out. The potential has no spins, so magnetic order, its heat capacity and its coupling to the lattice are left out. In F3-1 43% of the rms force at 300 K isn't harmonic, so its values at that temperature and above are rough. For Ag in F3-1 44% of the rms force isn't harmonic at 100 K, so that element's motion is rough from there. No separate long-range electric term is added to the phonons, so the splitting of longitudinal from transverse optical modes is missing at Γ and rough near it. The values are for a perfect crystal, and assume that the phase survives at each temperature.



Further known sources of error: the mesh of k-points or wave vectors.

## Powder patterns and thermal motion of polymorph F3-1

DFT here is VASP in r²SCAN+rVV10.

The phonons here are calculated in the learned interatomic potential that was used for the structure search.

A powder pattern is how a laboratory would recognise the phase. The lines' places follow from the cell by Bragg's law, λ = 2d sin θ, and their strengths from the structure factor F = Σ f·exp(−2π² g·U·g)·exp(2πi g·r), summed over the atoms. Here g is the reciprocal vector of length 1/d, r an atom's place, U its tensor of mean square displacements, and f its scattering strength. For X-rays f starts at the atomic number and falls with sin θ/λ, and for neutrons it's a fixed length, which doesn't grow with the atomic number. Both come from standard tables for neutral, natural atoms. The wavelength is set to λ = 1.5406 Å (copper Kα₁) throughout.

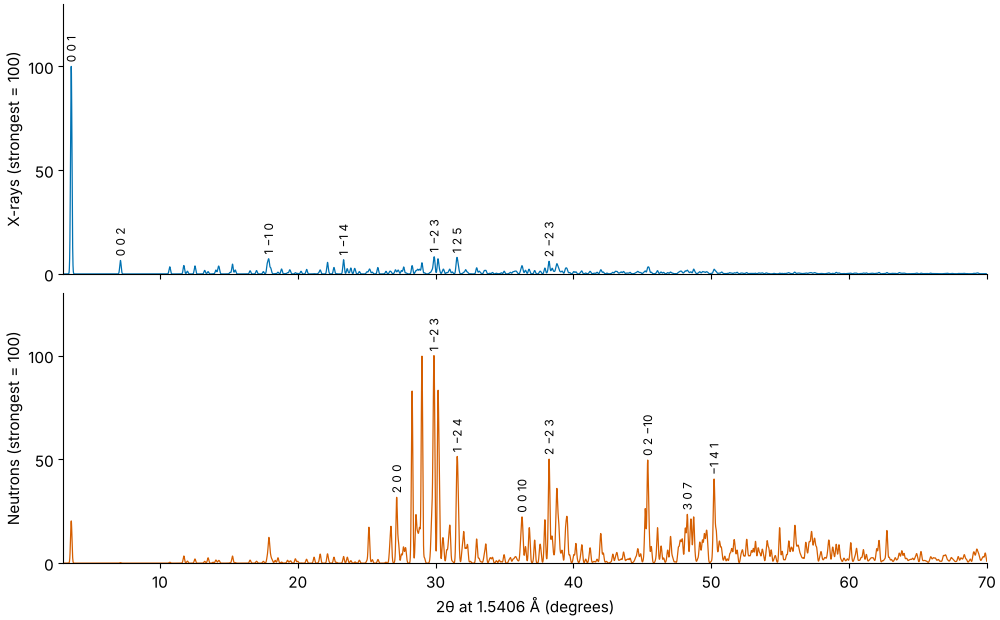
The calculated powder pattern of F3-1, for X-rays (top) and neutrons (bottom). Lines are given a full width of 0.12°, and some strong peaks are labelled, in the conventional cell of F3-1, by the reflection that adds the most at their top.

### Polymorph F3-1

DFT's static cell, in P1, has a = 6.525, b = 7.545 and c = 24.554 Å, with α = 85.4°, β = 88.8° and γ = 89.9°. The thermal strain comes from the learned potential's phonons in twelve strained cells. To first order it is the elastic compliance times Σ E·γ/V, where E is a mode's energy with its zero-point part, γ its Grüneisen tensor and V the volume. At 300 K that gives 0.52%, 0.16% and 1.18% along a, b and c. The cell then has a = 6.560, b = 7.557 and c = 24.843 Å, with α = 85.4°, β = 88.3° and γ = 90.0°, which is 1.9% larger in volume. The fractional coordinates are left as DFT's.

#### Thermal motion

An atom of mass m has U = Σ E·e·e*/(m·ω²), averaged over the mesh's wave vectors and summed over the branches, where E is a mode's energy with its zero-point part and e the atom's part of its eigenvector. These come from the learned potential's harmonic phonons, on a mesh of 12×10×4. A finite mesh misses a little of the longest waves' motion. At 300 K the distinct sites have the following, in Å², with B = 8π²U for the mean.

| Element and Wyckoff letter | x | y | z | Least U | Middle | Greatest | Mean U | B |
| --- | --- | --- | --- | --- | --- | --- | --- | --- |
| Na a | 0.5226 | 0.2345 | 0.3526 | 0.0186 | 0.0252 | 0.0340 | 0.0259 | 2.05 |
| Na a | 0.0148 | 0.0938 | 0.4276 | 0.0227 | 0.0299 | 0.0334 | 0.0287 | 2.26 |
| Cl a | 0.1907 | 0.7726 | 0.4602 | 0.0180 | 0.0300 | 0.0447 | 0.0309 | 2.44 |
| Cl a | 0.3505 | 0.2922 | 0.4526 | 0.0184 | 0.0280 | 0.0306 | 0.0257 | 2.03 |
| Cl a | 0.8451 | 0.1133 | 0.5303 | 0.0292 | 0.0326 | 0.0474 | 0.0364 | 2.87 |
| Cl a | 0.6816 | 0.6436 | 0.5276 | 0.0227 | 0.0412 | 0.0803 | 0.0481 | 3.80 |
| Cl a | 0.2713 | 0.6315 | 0.9099 | 0.0147 | 0.0206 | 0.0433 | 0.0262 | 2.07 |
| Cl a | 0.2966 | 0.1326 | 0.9119 | 0.0148 | 0.0200 | 0.0432 | 0.0260 | 2.05 |
| Cl a | 0.7175 | 0.0401 | 0.1004 | 0.0140 | 0.0206 | 0.0595 | 0.0314 | 2.48 |
| Cl a | 0.8419 | 0.5281 | 0.1019 | 0.0146 | 0.0210 | 0.0665 | 0.0341 | 2.69 |
| Cl a | 0.3490 | 0.2202 | 0.6323 | 0.0208 | 0.0391 | 0.0501 | 0.0367 | 2.90 |
| Cl a | 0.2477 | 0.6893 | 0.6345 | 0.0208 | 0.0271 | 0.0432 | 0.0303 | 2.40 |
| Cl a | 0.8506 | 0.4133 | 0.3849 | 0.0171 | 0.0199 | 0.0361 | 0.0244 | 1.92 |
| Cl a | 0.6921 | 0.9138 | 0.3759 | 0.0164 | 0.0224 | 0.0646 | 0.0345 | 2.72 |
| Cl a | 0.7699 | 0.1482 | 0.8181 | 0.0147 | 0.0215 | 0.0544 | 0.0302 | 2.38 |
| Cl a | 0.8041 | 0.6543 | 0.8203 | 0.0150 | 0.0215 | 0.0521 | 0.0295 | 2.33 |
| Cl a | 0.3455 | 0.6229 | 0.1823 | 0.0143 | 0.0224 | 0.0297 | 0.0221 | 1.75 |
| Cl a | 0.2219 | 0.0892 | 0.1812 | 0.0143 | 0.0251 | 0.0286 | 0.0227 | 1.79 |
| Cl a | 0.2378 | 0.8190 | 0.0446 | 0.0149 | 0.0202 | 0.0542 | 0.0297 | 2.35 |
| Cl a | 0.3190 | 0.3228 | 0.0465 | 0.0140 | 0.0203 | 0.0551 | 0.0298 | 2.35 |
| Cl a | 0.7770 | 0.3175 | 0.9555 | 0.0147 | 0.0215 | 0.0414 | 0.0259 | 2.04 |
| Cl a | 0.7890 | 0.8180 | 0.9566 | 0.0145 | 0.0227 | 0.0408 | 0.0260 | 2.05 |
| Cl a | 0.2632 | 0.8929 | 0.7714 | 0.0162 | 0.0232 | 0.0502 | 0.0299 | 2.36 |
| Cl a | 0.3326 | 0.3935 | 0.7710 | 0.0158 | 0.0217 | 0.0591 | 0.0322 | 2.54 |
| Cl a | 0.6494 | 0.2104 | 0.2437 | 0.0174 | 0.0184 | 0.0367 | 0.0242 | 1.91 |
| Cl a | 0.8499 | 0.7425 | 0.2408 | 0.0180 | 0.0236 | 0.0422 | 0.0279 | 2.21 |
| Cl a | 0.2012 | 0.0410 | 0.3253 | 0.0193 | 0.0199 | 0.0251 | 0.0214 | 1.69 |
| Cl a | 0.3767 | 0.5745 | 0.3250 | 0.0168 | 0.0203 | 0.0257 | 0.0209 | 1.65 |
| Cl a | 0.8488 | 0.3620 | 0.6811 | 0.0168 | 0.0418 | 0.0663 | 0.0416 | 3.29 |
| Cl a | 0.7829 | 0.8743 | 0.6766 | 0.0164 | 0.0290 | 0.0616 | 0.0356 | 2.81 |
| K a | 0.0944 | 0.4546 | 0.5474 | 0.0258 | 0.0357 | 0.0542 | 0.0386 | 3.05 |
| K a | 0.0550 | 0.3752 | 0.2618 | 0.0209 | 0.0227 | 0.0362 | 0.0266 | 2.10 |
| Ca a | 0.5371 | 0.6111 | 0.4283 | 0.0170 | 0.0198 | 0.0241 | 0.0203 | 1.60 |
| Ca a | 0.0198 | 0.8209 | 0.1404 | 0.0157 | 0.0173 | 0.0200 | 0.0177 | 1.39 |
| Ca a | 0.5198 | 0.3256 | 0.1425 | 0.0150 | 0.0165 | 0.0192 | 0.0169 | 1.33 |
| Ca a | 0.5408 | 0.4035 | 0.8650 | 0.0166 | 0.0168 | 0.0194 | 0.0176 | 1.39 |
| Ca a | 0.0352 | 0.9093 | 0.8653 | 0.0157 | 0.0169 | 0.0213 | 0.0180 | 1.42 |
| Ca a | 0.5514 | 0.1266 | 0.7232 | 0.0185 | 0.0200 | 0.0236 | 0.0207 | 1.63 |
| Ca a | 0.0408 | 0.6254 | 0.7295 | 0.0183 | 0.0200 | 0.0214 | 0.0199 | 1.57 |
| Ca a | 0.4707 | 0.8768 | 0.2587 | 0.0151 | 0.0180 | 0.0411 | 0.0247 | 1.95 |
| Ca a | 0.5273 | 0.0495 | 0.0017 | 0.0162 | 0.0165 | 0.0186 | 0.0171 | 1.35 |
| Ca a | 0.0337 | 0.5470 | 0.0005 | 0.0156 | 0.0167 | 0.0197 | 0.0173 | 1.37 |
| Ag a | 0.6159 | 0.5806 | 0.6312 | 0.0335 | 0.0500 | 0.2268 | 0.1034 | 8.16 |
| Ag a | 0.0906 | 0.9793 | 0.5967 | 0.0290 | 0.0545 | 0.0818 | 0.0551 | 4.35 |
| Ag a | 0.0298 | 0.7226 | 0.3608 | 0.0230 | 0.0242 | 0.0839 | 0.0437 | 3.45 |
| Hg a | 0.4543 | 0.9982 | 0.5356 | 0.0319 | 0.0378 | 0.0478 | 0.0392 | 3.09 |

| T (K) | Mean U of Na | Mean U of Cl | Mean U of K | Mean U of Ca | Mean U of Ag | Mean U of Hg |
| --- | --- | --- | --- | --- | --- | --- |
| 0 | 0.0055 | 0.0045 | 0.0046 | 0.0032 | 0.0041 | 0.0025 |
| 100 | 0.0105 | 0.0109 | 0.0117 | 0.0071 | 0.0228 | 0.0132 |
| 200 | 0.0187 | 0.0202 | 0.0220 | 0.0129 | 0.0450 | 0.0262 |
| 300 | 0.0273 | 0.0298 | 0.0326 | 0.0190 | 0.0674 | 0.0392 |
| 400 | 0.0361 | 0.0395 | 0.0433 | 0.0252 | 0.0898 | 0.0522 |
| 600 | 0.0538 | 0.0590 | 0.0647 | 0.0375 | 0.1346 | 0.0783 |
| 900 | 0.0804 | 0.0884 | 0.0969 | 0.0562 | 0.2019 | 0.1174 |

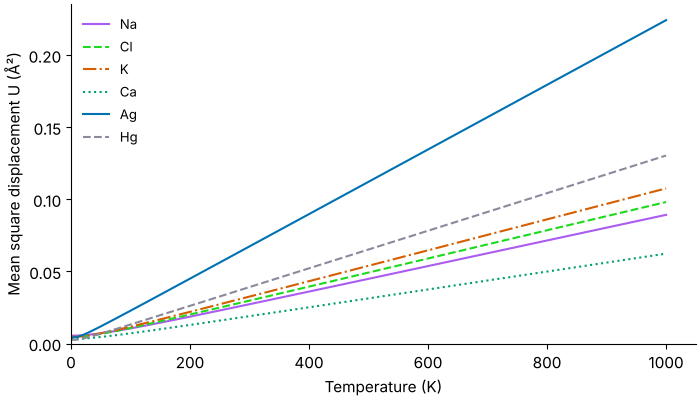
The harmonic mean square displacement along one direction in F3-1, averaged over directions and over each element's atoms. What remains at 0 K is zero-point motion.

#### The strongest X-ray line, worked through

For 0 0 1, d = 24.7532 Å, so 2θ = 3.57° and sin θ/λ = 0.0202 per Å. Each element's sum is over its atoms in the calculated cell of 46, and holds their phases and thermal factors.

| Element | f (electrons) | Sum, real part | Imaginary part |
| --- | --- | --- | --- |
| Na | 10.92 | −1.498 | 1.237 |
| Cl | 16.92 | 0.722 | 0.198 |
| K | 18.85 | −1.029 | 0.703 |
| Ca | 19.83 | 3.332 | −0.476 |
| Ag | 46.85 | −2.137 | −0.537 |
| Hg | 79.78 | −0.974 | −0.221 |

Adding f times each sum gives |F| = 137.1 electrons. The line's strength is |F|² times the number of equivalent reflections, 2, times the Lorentz and polarisation factor (1 + cos²2θ)/(sin²θ·cos θ) = 2062.3. Neutrons have the same form without the factor 1 + cos²2θ.

#### Lines

From 2θ = 3.1° to 70°, 442 distinct reflections reach 1% of the strongest for X-rays or for neutrons. These are the 150 strongest. Reflections that overlap are listed apart.

| h k l | d (Å) | 2θ (°) | Equivalents | X-ray F (electrons) | X-ray strength (strongest = 100) | Neutron F (fm) | Neutron strength (strongest = 100) |
| --- | --- | --- | --- | --- | --- | --- | --- |
| 0 0 1 | 24.7532 | 3.57 | 2 | 137.1 | 100.0 | 11.7 | 20.4 |
| 0 0 2 | 12.3766 | 7.14 | 2 | 70.0 | 6.5 | 2.6 | 0.3 |
| 0 1 0 | 7.5332 | 11.74 | 2 | 91.5 | 4.1 | 15.8 | 3.5 |
| 0 1 3 | 5.7994 | 15.27 | 2 | 129.0 | 4.7 | 20.4 | 3.4 |
| 0 1 4 | 4.9815 | 17.79 | 2 | 146.8 | 4.5 | 20.9 | 2.7 |
| 1 −1 0 | 4.9528 | 17.89 | 2 | 157.6 | 5.1 | 37.2 | 8.4 |
| 1 1 0 | 4.9387 | 17.95 | 2 | 56.6 | 0.7 | 28.1 | 4.8 |
| 1 1 −3 | 4.1050 | 21.63 | 2 | 116.6 | 1.9 | 32.2 | 4.3 |
| 1 1 4 | 4.0085 | 22.16 | 2 | 189.1 | 4.7 | 31.7 | 4.0 |
| 1 −1 4 | 3.8103 | 23.33 | 2 | 240.3 | 6.9 | 29.8 | 3.2 |
| 0 0 7 | 3.5362 | 25.16 | 2 | 66.3 | 0.4 | 55.2 | 9.6 |
| 0 2 3 | 3.5351 | 25.17 | 2 | 81.7 | 0.7 | 46.8 | 6.9 |
| 0 2 4 | 3.3384 | 26.68 | 2 | 111.0 | 1.1 | 46.2 | 6.0 |
| 0 2 −3 | 3.3272 | 26.77 | 2 | 99.6 | 0.9 | 76.9 | 16.5 |
| 2 0 0 | 3.2784 | 27.18 | 2 | 52.5 | 0.2 | 107.3 | 31.1 |
| 2 0 1 | 3.2624 | 27.31 | 2 | 92.1 | 0.7 | 50.8 | 6.9 |
| 2 0 −1 | 3.2377 | 27.53 | 2 | 139.4 | 1.6 | 40.3 | 4.3 |
| 1 2 2 | 3.2216 | 27.67 | 2 | 53.2 | 0.2 | 46.0 | 5.5 |
| −1 2 2 | 3.2054 | 27.81 | 2 | 23.0 | 0.0 | 45.8 | 5.4 |
| 1 0 7 | 3.1511 | 28.30 | 2 | 220.3 | 3.8 | 182.4 | 83.2 |
| 0 2 5 | 3.1205 | 28.58 | 2 | 64.6 | 0.3 | 70.0 | 12.0 |
| 1 −2 2 | 3.1195 | 28.59 | 2 | 62.9 | 0.3 | 47.2 | 5.5 |
| 0 2 −4 | 3.1088 | 28.69 | 2 | 139.7 | 1.5 | 66.8 | 10.9 |
| −1 2 3 | 3.0990 | 28.79 | 2 | 67.7 | 0.3 | 57.0 | 7.9 |
| 1 2 −2 | 3.0910 | 28.86 | 2 | 132.6 | 1.3 | 69.6 | 11.7 |
| 1 0 −7 | 3.0751 | 29.01 | 2 | 265.4 | 5.3 | 204.7 | 100.0 |
| 2 −1 0 | 3.0092 | 29.66 | 2 | 35.8 | 0.1 | 45.0 | 4.6 |
| 2 1 0 | 3.0029 | 29.73 | 2 | 68.1 | 0.3 | 50.8 | 5.9 |
| 2 1 1 | 3.0022 | 29.73 | 2 | 134.0 | 1.3 | 79.1 | 14.2 |
| 1 2 4 | 2.9910 | 29.85 | 2 | 203.3 | 2.9 | 149.5 | 50.6 |
| −2 1 1 | 2.9891 | 29.87 | 2 | 101.5 | 0.7 | 72.7 | 11.9 |
| 2 −1 1 | 2.9854 | 29.91 | 2 | 99.9 | 0.7 | 52.5 | 6.2 |
| 1 −2 3 | 2.9844 | 29.92 | 2 | 243.7 | 4.2 | 146.2 | 48.1 |
| 1 1 7 | 2.9823 | 29.94 | 2 | 155.4 | 1.7 | 57.6 | 7.5 |
| 2 1 −1 | 2.9604 | 30.16 | 2 | 186.3 | 2.4 | 62.5 | 8.7 |
| −1 2 4 | 2.9592 | 30.18 | 2 | 227.1 | 3.6 | 158.9 | 55.9 |
| 2 1 2 | 2.9583 | 30.19 | 2 | 130.2 | 1.2 | 76.6 | 13.0 |
| 1 2 −3 | 2.9501 | 30.27 | 2 | 153.7 | 1.6 | 120.9 | 32.2 |
| −2 1 2 | 2.9275 | 30.51 | 2 | 123.5 | 1.0 | 65.5 | 9.3 |
| −1 1 7 | 2.9205 | 30.59 | 2 | 156.0 | 1.6 | 46.2 | 4.6 |
| 0 2 6 | 2.8997 | 30.81 | 2 | 97.8 | 0.6 | 53.2 | 6.0 |
| 0 2 −5 | 2.8882 | 30.94 | 2 | 103.2 | 0.7 | 62.8 | 8.3 |
| 2 1 −2 | 2.8798 | 31.03 | 2 | 171.1 | 1.9 | 73.5 | 11.3 |
| 2 1 3 | 2.8766 | 31.06 | 2 | 72.8 | 0.3 | 57.4 | 6.9 |
| 1 −1 7 | 2.8371 | 31.51 | 2 | 171.5 | 1.8 | 57.2 | 6.7 |
| 1 2 5 | 2.8354 | 31.53 | 2 | 220.4 | 3.0 | 96.8 | 19.1 |
| −2 1 3 | 2.8318 | 31.57 | 2 | 164.7 | 1.7 | 70.9 | 10.2 |
| 1 0 8 | 2.8303 | 31.59 | 2 | 174.3 | 1.9 | 75.6 | 11.6 |
| 1 −2 4 | 2.8277 | 31.62 | 2 | 161.8 | 1.6 | 95.0 | 18.3 |
| 2 −1 3 | 2.8224 | 31.68 | 2 | 171.1 | 1.8 | 72.0 | 10.5 |
| −1 2 5 | 2.8003 | 31.93 | 2 | 51.7 | 0.2 | 58.7 | 6.9 |
| 1 2 −4 | 2.7907 | 32.05 | 2 | 107.5 | 0.7 | 85.5 | 14.5 |
| 1 1 −7 | 2.7788 | 32.19 | 2 | 179.3 | 1.9 | 57.7 | 6.5 |
| 1 0 −8 | 2.7672 | 32.33 | 2 | 103.0 | 0.6 | 46.6 | 4.2 |
| 1 1 8 | 2.7146 | 32.97 | 2 | 172.2 | 1.7 | 64.6 | 7.8 |
| −2 1 4 | 2.7118 | 33.01 | 2 | 159.6 | 1.4 | 49.2 | 4.5 |
| −1 1 8 | 2.6610 | 33.65 | 2 | 156.8 | 1.3 | 58.1 | 6.1 |
| 0 2 −7 | 2.4808 | 36.18 | 2 | 135.6 | 0.9 | 53.2 | 4.5 |
| 2 −2 0 | 2.4764 | 36.25 | 2 | 121.1 | 0.7 | 53.7 | 4.5 |
| 2 2 1 | 2.4755 | 36.26 | 2 | 124.9 | 0.7 | 52.8 | 4.4 |
| 0 0 10 | 2.4753 | 36.26 | 2 | 164.6 | 1.3 | 63.6 | 6.4 |
| −2 2 1 | 2.4716 | 36.32 | 2 | 189.7 | 1.7 | 73.9 | 8.6 |
| −2 2 2 | 2.4427 | 36.76 | 2 | 193.1 | 1.7 | 59.1 | 5.4 |
| 2 0 7 | 2.4399 | 36.81 | 2 | 88.7 | 0.4 | 84.1 | 10.8 |
| 2 2 3 | 2.4157 | 37.19 | 2 | 185.6 | 1.5 | 82.5 | 10.2 |
| −2 2 3 | 2.3921 | 37.57 | 2 | 135.4 | 0.8 | 67.8 | 6.8 |
| 2 2 −2 | 2.3877 | 37.64 | 2 | 136.8 | 0.8 | 54.6 | 4.4 |
| 2 0 −7 | 2.3699 | 37.94 | 2 | 252.7 | 2.7 | 118.5 | 20.4 |
| 2 2 4 | 2.3547 | 38.19 | 2 | 164.6 | 1.1 | 66.8 | 6.4 |
| 2 −2 3 | 2.3521 | 38.23 | 2 | 236.4 | 2.3 | 125.7 | 22.6 |
| 1 3 1 | 2.3512 | 38.25 | 2 | 210.7 | 1.8 | 101.8 | 14.8 |
| −1 3 1 | 2.3510 | 38.25 | 2 | 172.2 | 1.2 | 76.9 | 8.5 |
| 1 3 0 | 2.3427 | 38.39 | 2 | 132.2 | 0.7 | 64.8 | 6.0 |
| 1 3 2 | 2.3385 | 38.46 | 2 | 135.6 | 0.7 | 54.6 | 4.2 |
| −2 2 4 | 2.3238 | 38.72 | 2 | 179.1 | 1.3 | 79.9 | 8.9 |
| 2 2 −3 | 2.3187 | 38.81 | 2 | 311.6 | 3.9 | 147.5 | 30.3 |
| 1 3 −1 | 2.3139 | 38.89 | 2 | 171.6 | 1.2 | 69.8 | 6.8 |
| 0 2 9 | 2.3111 | 38.94 | 2 | 206.6 | 1.7 | 97.0 | 13.0 |
| 2 0 8 | 2.2837 | 39.42 | 2 | 222.2 | 1.9 | 89.1 | 10.8 |
| 1 −3 2 | 2.2794 | 39.50 | 2 | 168.6 | 1.1 | 65.1 | 5.7 |
| 2 2 5 | 2.2786 | 39.52 | 2 | 151.7 | 0.9 | 76.5 | 7.9 |
| 2 −2 4 | 2.2752 | 39.58 | 2 | 163.6 | 1.0 | 97.8 | 12.9 |
| −2 2 5 | 2.2424 | 40.18 | 2 | 143.5 | 0.8 | 75.4 | 7.4 |
| 2 0 −8 | 2.2181 | 40.64 | 2 | 104.3 | 0.4 | 60.0 | 4.6 |
| 2 −1 8 | 2.1517 | 41.96 | 2 | 111.9 | 0.4 | 61.7 | 4.6 |
| 0 2 10 | 2.1491 | 42.01 | 2 | 152.7 | 0.8 | 68.4 | 5.6 |
| 0 2 −9 | 2.1410 | 42.17 | 2 | 143.3 | 0.7 | 59.6 | 4.3 |
| 3 1 4 | 2.0175 | 44.89 | 2 | 143.9 | 0.6 | 61.7 | 4.1 |
| 0 2 11 | 2.0038 | 45.22 | 2 | 206.5 | 1.2 | 156.2 | 25.9 |
| 0 2 −10 | 1.9965 | 45.39 | 2 | 290.1 | 2.4 | 208.8 | 46.0 |
| 3 −1 4 | 1.9926 | 45.48 | 2 | 244.8 | 1.7 | 106.1 | 11.8 |
| −3 1 4 | 1.9857 | 45.65 | 2 | 130.2 | 0.5 | 82.8 | 7.2 |
| 3 1 5 | 1.9671 | 46.11 | 2 | 181.5 | 0.9 | 120.1 | 14.8 |
| 3 1 −4 | 1.9567 | 46.37 | 2 | 116.8 | 0.4 | 77.8 | 6.2 |
| 3 −1 5 | 1.9378 | 46.85 | 2 | 152.6 | 0.6 | 78.3 | 6.1 |
| −3 1 5 | 1.9298 | 47.05 | 2 | 139.6 | 0.5 | 82.5 | 6.7 |
| 1 2 11 | 1.9295 | 47.06 | 2 | 68.9 | 0.1 | 68.5 | 4.6 |
| −1 2 11 | 1.9033 | 47.75 | 2 | 169.7 | 0.7 | 82.8 | 6.6 |
| 3 1 −5 | 1.8973 | 47.91 | 2 | 127.4 | 0.4 | 89.9 | 7.8 |
| 0 4 1 | 1.8894 | 48.12 | 2 | 205.6 | 1.0 | 124.9 | 14.9 |
| 0 4 2 | 1.8845 | 48.25 | 2 | 127.8 | 0.4 | 82.7 | 6.5 |
| 3 0 7 | 1.8839 | 48.27 | 2 | 154.4 | 0.6 | 101.3 | 9.7 |
| 0 4 0 | 1.8833 | 48.29 | 2 | 41.8 | 0.0 | 71.1 | 4.8 |
| 3 −1 6 | 1.8763 | 48.48 | 2 | 135.4 | 0.4 | 98.7 | 9.2 |
| 0 2 12 | 1.8736 | 48.55 | 2 | 151.9 | 0.6 | 127.1 | 15.2 |
| −3 1 6 | 1.8676 | 48.72 | 2 | 156.4 | 0.6 | 81.3 | 6.2 |
| 0 2 −11 | 1.8671 | 48.73 | 2 | 192.9 | 0.9 | 106.5 | 10.6 |
| −3 2 3 | 1.8509 | 49.19 | 2 | 165.4 | 0.6 | 79.5 | 5.8 |
| 3 1 7 | 1.8452 | 49.35 | 2 | 92.7 | 0.2 | 81.4 | 6.1 |
| 0 4 −2 | 1.8401 | 49.50 | 2 | 163.0 | 0.6 | 67.9 | 4.2 |
| 3 2 4 | 1.8397 | 49.50 | 2 | 98.6 | 0.2 | 82.3 | 6.2 |
| 3 0 −7 | 1.8353 | 49.63 | 2 | 181.7 | 0.8 | 106.1 | 10.2 |
| 3 1 −6 | 1.8328 | 49.71 | 2 | 159.3 | 0.6 | 106.1 | 10.2 |
| −3 2 4 | 1.8176 | 50.15 | 2 | 133.8 | 0.4 | 93.4 | 7.8 |
| −1 4 1 | 1.8158 | 50.20 | 2 | 210.8 | 1.0 | 142.0 | 17.9 |
| 1 4 1 | 1.8152 | 50.22 | 2 | 119.0 | 0.3 | 113.1 | 11.4 |
| 3 2 −3 | 1.8149 | 50.23 | 2 | 87.7 | 0.2 | 77.7 | 5.4 |
| −1 4 2 | 1.8104 | 50.36 | 2 | 135.6 | 0.4 | 83.2 | 6.1 |
| 3 0 8 | 1.8102 | 50.37 | 2 | 103.9 | 0.2 | 71.3 | 4.5 |
| 3 −2 4 | 1.8025 | 50.60 | 2 | 107.5 | 0.3 | 73.2 | 4.7 |
| 0 0 14 | 1.7681 | 51.66 | 2 | 86.0 | 0.2 | 102.3 | 8.9 |
| 2 1 12 | 1.7488 | 52.27 | 2 | 132.6 | 0.4 | 75.9 | 4.8 |
| 2 3 8 | 1.7397 | 52.56 | 2 | 139.1 | 0.4 | 80.9 | 5.4 |
| 2 3 −6 | 1.7385 | 52.60 | 2 | 106.7 | 0.2 | 80.1 | 5.3 |
| 2 2 11 | 1.7286 | 52.93 | 2 | 71.0 | 0.1 | 78.6 | 5.0 |
| 2 −2 10 | 1.7245 | 53.06 | 2 | 96.4 | 0.2 | 91.0 | 6.7 |
| 1 0 14 | 1.7198 | 53.22 | 2 | 112.2 | 0.2 | 105.5 | 9.0 |
| −2 3 8 | 1.7137 | 53.42 | 2 | 109.7 | 0.2 | 79.2 | 5.0 |
| 1 0 −14 | 1.6947 | 54.07 | 2 | 77.7 | 0.1 | 108.6 | 9.3 |
| −2 2 11 | 1.6914 | 54.18 | 2 | 43.1 | 0.0 | 89.5 | 6.3 |
| 2 2 −10 | 1.6865 | 54.35 | 2 | 34.0 | 0.0 | 86.9 | 5.9 |
| 0 4 8 | 1.6692 | 54.96 | 2 | 112.0 | 0.2 | 142.4 | 15.6 |
| 4 0 0 | 1.6392 | 56.06 | 2 | 144.3 | 0.4 | 83.7 | 5.2 |
| 4 0 1 | 1.6388 | 56.07 | 2 | 138.4 | 0.3 | 106.0 | 8.4 |
| −2 4 1 | 1.6374 | 56.12 | 2 | 52.8 | 0.0 | 79.0 | 4.6 |
| 1 −4 6 | 1.6181 | 56.86 | 2 | 71.0 | 0.1 | 101.7 | 7.5 |
| 1 0 15 | 1.6115 | 57.11 | 2 | 95.8 | 0.2 | 91.3 | 6.0 |
| 1 4 −6 | 1.6071 | 57.28 | 2 | 150.6 | 0.4 | 119.7 | 10.3 |
| 4 −1 0 | 1.6027 | 57.45 | 2 | 101.6 | 0.2 | 79.4 | 4.5 |
| 4 1 0 | 1.6008 | 57.53 | 2 | 145.2 | 0.3 | 92.1 | 6.1 |
| −4 1 1 | 1.5981 | 57.63 | 2 | 70.8 | 0.1 | 81.8 | 4.8 |
| 2 0 14 | 1.5755 | 58.54 | 2 | 146.6 | 0.3 | 100.2 | 7.0 |
| 1 −4 7 | 1.5689 | 58.81 | 2 | 114.9 | 0.2 | 91.4 | 5.8 |
| 2 0 −14 | 1.5375 | 60.13 | 2 | 138.1 | 0.3 | 115.1 | 8.8 |
| 2 −4 5 | 1.5278 | 60.56 | 2 | 99.7 | 0.1 | 82.3 | 4.5 |
| 3 −3 6 | 1.5168 | 61.04 | 2 | 120.8 | 0.2 | 88.3 | 5.1 |
| 2 4 8 | 1.4955 | 62.00 | 2 | 95.8 | 0.1 | 96.1 | 5.9 |
| 2 0 15 | 1.4916 | 62.19 | 2 | 125.1 | 0.2 | 84.1 | 4.5 |
| −2 4 8 | 1.4796 | 62.75 | 2 | 170.9 | 0.4 | 138.7 | 12.1 |
| 3 0 −14 | 1.3554 | 69.27 | 2 | 133.4 | 0.2 | 90.0 | 4.4 |

### Limits

As a test, six supercells were drawn from the harmonic phonons' own distribution of displacements, with zero-point motion. This is the rms force that the harmonic constants miss in them, as a share of the whole, at the first of 100, 300 and 600 K where it passes 40%. The test's supercell is smaller than the phonons', and has harmonic constants of its own. A large share need not shift an element's mean frequency much.

| T (K) | All atoms of F3-1 | Na | Cl | K | Ca | Ag | Hg |
| --- | --- | --- | --- | --- | --- | --- | --- |
| 100 | 25% | 26% | 25% | 26% | 22% | 44% | 29% |
| 300 | 43% | 47% | 41% | 49% | 35% | 70% | 56% |

Texture, absorption, anomalous scattering and diffuse scattering are left out. The neutron pattern is the nuclei's alone, with no magnetic lines. Neutrons are strongly absorbed by natural Hg, and that absorption is left out. In F3-1 43% of the rms force at 300 K isn't harmonic, so its values at that temperature and above are rough. For Ag in F3-1 44% of the rms force isn't harmonic at 100 K, so that element's motion is rough from there. No separate long-range electric term is added to the phonons, so the splitting of longitudinal from transverse optical modes is missing at Γ and rough near it.

The expansion behind the warm cell proved to hang on the size of the strains used to find it, so that cell and its lines' angles are rough.

## Local structure and the atoms' vibrations of polymorph F3-1

The phonons here are calculated in the learned interatomic potential that was used for the structure search.

Total scattering and X-ray absorption fine structure see distances between atoms, blurred by vibration. Neighbours tend to move together, so the blur is less than their separate motions would give. For two atoms joined by the unit vector d, the mean square relative displacement is σ² = d·U₁·d + d·U₂·d − 2⟨(d·u₁)(d·u₂)⟩, where U is an atom's own mean square displacement and the last term is summed over all the phonons with their phases.

### Polymorph F3-1

The phonons are the learned potential's, from a supercell of 1702 atoms and a mesh of 12×10×4 wave vectors. Distances are those of its static structure, with no thermal expansion.

#### Near contacts

Each row is a set of contacts that symmetry makes equal, in the first shell of its two elements. Two elements are listed if their shortest distance is within 1.25 times the larger of their nearest-neighbour distances. A shell ends at the widest gap in their distances that begins within 1.35 times the shortest. σ² is in Å². The last column is the share of the two atoms' separate motion at 300 K that their moving together removes.

| Pair | Length (Å) | In the primitive cell | σ² at 20 K | σ² at 100 K | σ² at 200 K | σ² at 300 K | σ² at 450 K | σ² at 600 K | Correlation |
| --- | --- | --- | --- | --- | --- | --- | --- | --- | --- |
| Na–Cl | 2.682 | 1 | 0.0060 | 0.0070 | 0.0104 | 0.0145 | 0.0210 | 0.0276 | 68% |
| Na–Cl | 2.690 | 1 | 0.0060 | 0.0071 | 0.0106 | 0.0148 | 0.0214 | 0.0281 | 63% |
| Na–Cl | 2.703 | 1 | 0.0060 | 0.0073 | 0.0110 | 0.0153 | 0.0222 | 0.0292 | 66% |
| Na–Cl | 2.723 | 1 | 0.0067 | 0.0081 | 0.0124 | 0.0175 | 0.0255 | 0.0336 | 72% |
| Na–Cl | 2.745 | 1 | 0.0067 | 0.0086 | 0.0134 | 0.0189 | 0.0276 | 0.0364 | 56% |
| Na–Cl | 2.773 | 1 | 0.0070 | 0.0088 | 0.0138 | 0.0195 | 0.0285 | 0.0376 | 55% |
| Na–Cl | 2.774 | 1 | 0.0075 | 0.0099 | 0.0159 | 0.0227 | 0.0332 | 0.0439 | 61% |
| Na–Cl | 2.779 | 1 | 0.0076 | 0.0098 | 0.0158 | 0.0226 | 0.0330 | 0.0437 | 59% |
| Na–Cl | 2.785 | 1 | 0.0069 | 0.0089 | 0.0141 | 0.0199 | 0.0291 | 0.0384 | 50% |
| Na–Cl | 2.822 | 1 | 0.0080 | 0.0109 | 0.0178 | 0.0256 | 0.0376 | 0.0498 | 56% |
| Na–Cl | 2.830 | 1 | 0.0077 | 0.0113 | 0.0188 | 0.0270 | 0.0397 | 0.0525 | 48% |
| Na–Cl | 2.942 | 1 | 0.0109 | 0.0202 | 0.0363 | 0.0533 | 0.0791 | 0.1051 | 28% |
| Na–Ag | 3.333 | 1 | 0.0071 | 0.0123 | 0.0218 | 0.0318 | 0.0471 | 0.0626 | 45% |
| K–Cl | 2.984 | 1 | 0.0050 | 0.0062 | 0.0095 | 0.0134 | 0.0195 | 0.0257 | 67% |
| K–Cl | 3.014 | 1 | 0.0054 | 0.0068 | 0.0108 | 0.0153 | 0.0224 | 0.0296 | 65% |
| K–Cl | 3.034 | 1 | 0.0059 | 0.0078 | 0.0126 | 0.0180 | 0.0265 | 0.0350 | 76% |
| K–Cl | 3.037 | 1 | 0.0061 | 0.0084 | 0.0139 | 0.0200 | 0.0294 | 0.0389 | 74% |
| K–Cl | 3.069 | 1 | 0.0062 | 0.0088 | 0.0146 | 0.0211 | 0.0310 | 0.0411 | 74% |
| K–Cl | 3.083 | 1 | 0.0060 | 0.0081 | 0.0132 | 0.0189 | 0.0278 | 0.0368 | 58% |
| K–Cl | 3.107 | 1 | 0.0066 | 0.0094 | 0.0158 | 0.0229 | 0.0337 | 0.0447 | 64% |
| K–Cl | 3.113 | 1 | 0.0060 | 0.0085 | 0.0141 | 0.0203 | 0.0298 | 0.0394 | 54% |
| K–Cl | 3.122 | 1 | 0.0064 | 0.0096 | 0.0164 | 0.0237 | 0.0349 | 0.0463 | 53% |
| K–Cl | 3.161 | 1 | 0.0073 | 0.0117 | 0.0204 | 0.0297 | 0.0440 | 0.0584 | 58% |
| K–Cl | 3.180 | 1 | 0.0073 | 0.0108 | 0.0186 | 0.0271 | 0.0400 | 0.0531 | 53% |
| K–Cl | 3.241 | 1 | 0.0079 | 0.0128 | 0.0225 | 0.0329 | 0.0488 | 0.0648 | 43% |
| K–Cl | 3.310 | 1 | 0.0094 | 0.0176 | 0.0320 | 0.0472 | 0.0701 | 0.0932 | 31% |
| Ca–Cl | 2.660 | 1 | 0.0036 | 0.0041 | 0.0056 | 0.0076 | 0.0109 | 0.0142 | 84% |
| Ca–Cl | 2.675 | 1 | 0.0038 | 0.0042 | 0.0059 | 0.0080 | 0.0114 | 0.0149 | 82% |
| Ca–Cl | 2.678 | 1 | 0.0036 | 0.0040 | 0.0055 | 0.0074 | 0.0105 | 0.0137 | 83% |
| Ca–Cl | 2.685 | 1 | 0.0038 | 0.0043 | 0.0059 | 0.0081 | 0.0115 | 0.0151 | 81% |
| Ca–Cl | 2.689 | 1 | 0.0038 | 0.0043 | 0.0060 | 0.0081 | 0.0116 | 0.0153 | 80% |
| Ca–Cl | 2.695 | 1 | 0.0037 | 0.0041 | 0.0057 | 0.0077 | 0.0110 | 0.0143 | 77% |
| Ca–Cl | 2.702 | 1 | 0.0039 | 0.0044 | 0.0061 | 0.0084 | 0.0120 | 0.0157 | 78% |
| Ca–Cl | 2.711 | 1 | 0.0038 | 0.0043 | 0.0060 | 0.0082 | 0.0117 | 0.0153 | 80% |
| Ca–Cl | 2.712 | 1 | 0.0040 | 0.0045 | 0.0064 | 0.0088 | 0.0126 | 0.0165 | 79% |
| Ca–Cl | 2.713 | 1 | 0.0038 | 0.0043 | 0.0060 | 0.0081 | 0.0116 | 0.0152 | 75% |
| Ca–Cl | 2.713 | 1 | 0.0038 | 0.0043 | 0.0060 | 0.0081 | 0.0116 | 0.0153 | 75% |
| Ca–Cl | 2.714 | 1 | 0.0038 | 0.0043 | 0.0061 | 0.0082 | 0.0118 | 0.0155 | 74% |
| Ca–Cl | 2.715 | 1 | 0.0039 | 0.0044 | 0.0061 | 0.0084 | 0.0120 | 0.0157 | 78% |
| Ca–Cl | 2.716 | 1 | 0.0040 | 0.0044 | 0.0062 | 0.0085 | 0.0122 | 0.0160 | 76% |
| Ca–Cl | 2.717 | 1 | 0.0038 | 0.0043 | 0.0060 | 0.0082 | 0.0118 | 0.0154 | 73% |
| Ca–Cl | 2.719 | 1 | 0.0040 | 0.0046 | 0.0066 | 0.0091 | 0.0131 | 0.0172 | 75% |
| Ca–Cl | 2.722 | 1 | 0.0040 | 0.0045 | 0.0063 | 0.0086 | 0.0123 | 0.0162 | 78% |
| Ca–Cl | 2.724 | 1 | 0.0039 | 0.0044 | 0.0062 | 0.0084 | 0.0120 | 0.0157 | 72% |
| Ca–Cl | 2.725 | 1 | 0.0041 | 0.0047 | 0.0067 | 0.0093 | 0.0133 | 0.0175 | 75% |
| Ca–Cl | 2.725 | 1 | 0.0040 | 0.0045 | 0.0063 | 0.0086 | 0.0123 | 0.0162 | 78% |
| Ca–Cl | 2.728 | 1 | 0.0040 | 0.0045 | 0.0064 | 0.0088 | 0.0126 | 0.0166 | 77% |
| Ca–Cl | 2.728 | 1 | 0.0039 | 0.0044 | 0.0063 | 0.0086 | 0.0123 | 0.0161 | 73% |
| Ca–Cl | 2.729 | 1 | 0.0040 | 0.0045 | 0.0065 | 0.0088 | 0.0127 | 0.0166 | 76% |
| Ca–Cl | 2.730 | 1 | 0.0041 | 0.0046 | 0.0067 | 0.0091 | 0.0131 | 0.0172 | 78% |
| Ca–Cl | 2.731 | 1 | 0.0040 | 0.0045 | 0.0064 | 0.0087 | 0.0125 | 0.0163 | 73% |
| Ca–Cl | 2.733 | 1 | 0.0041 | 0.0047 | 0.0067 | 0.0092 | 0.0132 | 0.0173 | 79% |
| Ca–Cl | 2.733 | 1 | 0.0040 | 0.0046 | 0.0066 | 0.0090 | 0.0130 | 0.0170 | 74% |
| Ca–Cl | 2.734 | 1 | 0.0039 | 0.0044 | 0.0063 | 0.0086 | 0.0123 | 0.0161 | 73% |
| Ca–Cl | 2.735 | 1 | 0.0040 | 0.0045 | 0.0064 | 0.0088 | 0.0126 | 0.0166 | 73% |
| Ca–Cl | 2.737 | 1 | 0.0040 | 0.0045 | 0.0065 | 0.0089 | 0.0127 | 0.0167 | 72% |
| Ca–Cl | 2.740 | 1 | 0.0041 | 0.0046 | 0.0066 | 0.0091 | 0.0131 | 0.0172 | 75% |
| Ca–Cl | 2.741 | 1 | 0.0042 | 0.0048 | 0.0069 | 0.0095 | 0.0136 | 0.0179 | 75% |
| Ca–Cl | 2.749 | 1 | 0.0042 | 0.0050 | 0.0072 | 0.0100 | 0.0145 | 0.0190 | 76% |
| Ca–Cl | 2.750 | 1 | 0.0041 | 0.0047 | 0.0067 | 0.0093 | 0.0133 | 0.0175 | 73% |
| Ca–Cl | 2.750 | 1 | 0.0042 | 0.0049 | 0.0071 | 0.0098 | 0.0141 | 0.0185 | 68% |
| Ca–Cl | 2.752 | 1 | 0.0042 | 0.0048 | 0.0070 | 0.0097 | 0.0139 | 0.0183 | 76% |
| Ca–Cl | 2.752 | 1 | 0.0042 | 0.0048 | 0.0069 | 0.0096 | 0.0138 | 0.0181 | 72% |
| Ca–Cl | 2.752 | 1 | 0.0041 | 0.0048 | 0.0069 | 0.0096 | 0.0138 | 0.0181 | 71% |
| Ca–Cl | 2.758 | 1 | 0.0043 | 0.0049 | 0.0072 | 0.0099 | 0.0143 | 0.0188 | 75% |
| Ca–Cl | 2.759 | 1 | 0.0042 | 0.0049 | 0.0071 | 0.0098 | 0.0141 | 0.0185 | 71% |
| Ca–Cl | 2.759 | 1 | 0.0042 | 0.0048 | 0.0070 | 0.0097 | 0.0139 | 0.0183 | 71% |
| Ca–Cl | 2.760 | 1 | 0.0042 | 0.0049 | 0.0071 | 0.0098 | 0.0141 | 0.0185 | 71% |
| Ca–Cl | 2.762 | 1 | 0.0043 | 0.0049 | 0.0071 | 0.0098 | 0.0141 | 0.0186 | 74% |
| Ca–Cl | 2.763 | 1 | 0.0042 | 0.0049 | 0.0071 | 0.0098 | 0.0141 | 0.0186 | 72% |
| Ca–Cl | 2.763 | 1 | 0.0042 | 0.0049 | 0.0071 | 0.0098 | 0.0141 | 0.0186 | 72% |
| Ca–Cl | 2.765 | 1 | 0.0043 | 0.0050 | 0.0072 | 0.0100 | 0.0145 | 0.0190 | 70% |
| Ca–Cl | 2.765 | 1 | 0.0042 | 0.0049 | 0.0072 | 0.0099 | 0.0143 | 0.0188 | 70% |
| Ca–Cl | 2.768 | 1 | 0.0043 | 0.0050 | 0.0073 | 0.0100 | 0.0145 | 0.0190 | 70% |
| Ca–Cl | 2.770 | 1 | 0.0043 | 0.0050 | 0.0073 | 0.0101 | 0.0145 | 0.0191 | 69% |
| Ca–Cl | 2.770 | 1 | 0.0043 | 0.0051 | 0.0075 | 0.0103 | 0.0149 | 0.0196 | 74% |
| Ca–Cl | 2.770 | 1 | 0.0044 | 0.0051 | 0.0076 | 0.0105 | 0.0152 | 0.0200 | 76% |
| Ca–Cl | 2.771 | 1 | 0.0043 | 0.0051 | 0.0075 | 0.0104 | 0.0150 | 0.0198 | 72% |
| Ca–Cl | 2.771 | 1 | 0.0044 | 0.0052 | 0.0076 | 0.0106 | 0.0153 | 0.0201 | 73% |
| Ca–Cl | 2.772 | 1 | 0.0044 | 0.0052 | 0.0078 | 0.0108 | 0.0156 | 0.0206 | 73% |
| Ca–Cl | 2.773 | 1 | 0.0044 | 0.0052 | 0.0077 | 0.0106 | 0.0154 | 0.0202 | 74% |
| Ca–Cl | 2.773 | 1 | 0.0044 | 0.0051 | 0.0076 | 0.0105 | 0.0152 | 0.0200 | 71% |
| Ca–Cl | 2.779 | 1 | 0.0045 | 0.0054 | 0.0082 | 0.0114 | 0.0166 | 0.0218 | 70% |
| Ca–Cl | 2.800 | 1 | 0.0045 | 0.0056 | 0.0085 | 0.0119 | 0.0172 | 0.0227 | 72% |
| Ca–Cl | 2.901 | 1 | 0.0063 | 0.0093 | 0.0156 | 0.0226 | 0.0333 | 0.0441 | 61% |
| Ca–Cl | 2.934 | 1 | 0.0066 | 0.0103 | 0.0177 | 0.0257 | 0.0379 | 0.0503 | 51% |
| Ca–Cl | 3.233 | 1 | 0.0167 | 0.0473 | 0.0916 | 0.1365 | 0.2041 | 0.2719 | −34% |
| Ag–Cl | 2.494 | 1 | 0.0032 | 0.0039 | 0.0059 | 0.0082 | 0.0119 | 0.0157 | 89% |
| Ag–Cl | 2.536 | 1 | 0.0033 | 0.0042 | 0.0065 | 0.0092 | 0.0134 | 0.0176 | 86% |
| Ag–Cl | 2.540 | 1 | 0.0034 | 0.0045 | 0.0070 | 0.0100 | 0.0145 | 0.0192 | 84% |
| Ag–Cl | 2.544 | 1 | 0.0037 | 0.0058 | 0.0096 | 0.0138 | 0.0203 | 0.0269 | 91% |
| Ag–Cl | 2.556 | 1 | 0.0036 | 0.0052 | 0.0084 | 0.0120 | 0.0176 | 0.0233 | 86% |
| Ag–Cl | 2.614 | 1 | 0.0044 | 0.0072 | 0.0125 | 0.0181 | 0.0268 | 0.0355 | 82% |
| Ag–Cl | 2.639 | 1 | 0.0040 | 0.0057 | 0.0094 | 0.0136 | 0.0199 | 0.0264 | 69% |
| Ag–Cl | 2.649 | 1 | 0.0041 | 0.0059 | 0.0099 | 0.0142 | 0.0209 | 0.0276 | 70% |
| Ag–Cl | 2.672 | 1 | 0.0043 | 0.0062 | 0.0103 | 0.0149 | 0.0219 | 0.0290 | 70% |
| Ag–Cl | 2.700 | 1 | 0.0055 | 0.0104 | 0.0187 | 0.0274 | 0.0407 | 0.0541 | 77% |
| Ag–Cl | 2.702 | 1 | 0.0070 | 0.0181 | 0.0340 | 0.0504 | 0.0752 | 0.1001 | 76% |
| Ag–Cl | 2.740 | 1 | 0.0048 | 0.0080 | 0.0141 | 0.0205 | 0.0303 | 0.0402 | 58% |
| Ag–Cl | 2.863 | 1 | 0.0073 | 0.0164 | 0.0307 | 0.0455 | 0.0678 | 0.0902 | 50% |
| Hg–Cl | 2.647 | 1 | 0.0035 | 0.0051 | 0.0084 | 0.0121 | 0.0177 | 0.0235 | 82% |
| Hg–Cl | 2.954 | 1 | 0.0056 | 0.0113 | 0.0207 | 0.0305 | 0.0454 | 0.0604 | 51% |
| Hg–Cl | 3.002 | 1 | 0.0064 | 0.0143 | 0.0268 | 0.0397 | 0.0592 | 0.0787 | 50% |
| Hg–Cl | 3.104 | 1 | 0.0077 | 0.0185 | 0.0351 | 0.0521 | 0.0778 | 0.1035 | 36% |
| Hg–Cl | 3.276 | 1 | 0.0077 | 0.0201 | 0.0384 | 0.0570 | 0.0851 | 0.1133 | 38% |
| Hg–Cl | 3.570 | 1 | 0.0061 | 0.0153 | 0.0289 | 0.0428 | 0.0638 | 0.0849 | 29% |
| K–Ag | 3.697 | 1 | 0.0066 | 0.0145 | 0.0270 | 0.0400 | 0.0596 | 0.0793 | 36% |
| K–Ag | 3.773 | 1 | 0.0073 | 0.0164 | 0.0307 | 0.0455 | 0.0679 | 0.0904 | 39% |
| K–Ag | 3.987 | 1 | 0.0081 | 0.0200 | 0.0380 | 0.0564 | 0.0842 | 0.1121 | 41% |
| K–Ag | 4.223 | 1 | 0.0101 | 0.0304 | 0.0589 | 0.0878 | 0.1313 | 0.1748 | 23% |
| K–Ag | 4.266 | 1 | 0.0089 | 0.0249 | 0.0477 | 0.0710 | 0.1061 | 0.1413 | 24% |
| K–Ag | 4.760 | 1 | 0.0099 | 0.0279 | 0.0539 | 0.0802 | 0.1200 | 0.1598 | 28% |
| Ag–Hg | 2.884 | 1 | 0.0041 | 0.0109 | 0.0209 | 0.0311 | 0.0465 | 0.0619 | 67% |

Where a shell is narrow, a measurement sees its thermal σ² and the static variance of its lengths added together. By kind, and split at any gap of over 0.2 Å, these are:

| Pair | Contacts in the primitive cell | Mean length (Å) | Static variance (Å²) | Thermal σ² at 20 K (Å²) | At 300 K | Range of lengths (Å) | Range of σ² at 300 K |
| --- | --- | --- | --- | --- | --- | --- | --- |
| Na–Cl | 12 | 2.771 | 0.0048 | 0.0072 | 0.0226 | 2.682 to 2.942 | 0.0145 to 0.0533 |
| Na–Ag | 1 | 3.333 | 0.0000 | 0.0071 | 0.0318 | 3.333 to 3.333 | 0.0318 to 0.0318 |
| K–Cl | 13 | 3.112 | 0.0080 | 0.0066 | 0.0239 | 2.984 to 3.310 | 0.0134 to 0.0472 |
| Ca–Cl from 2.66 Å | 60 | 2.744 | 0.0019 | 0.0042 | 0.0097 | 2.660 to 2.934 | 0.0074 to 0.0257 |
| Ca–Cl from 3.23 Å | 1 | 3.233 | 0.0000 | 0.0167 | 0.1365 | 3.233 to 3.233 | 0.1365 to 0.1365 |
| Ag–Cl | 13 | 2.635 | 0.0098 | 0.0045 | 0.0198 | 2.494 to 2.863 | 0.0082 to 0.0504 |
| Hg–Cl from 2.65 Å | 1 | 2.647 | 0.0000 | 0.0035 | 0.0121 | 2.647 to 2.647 | 0.0121 to 0.0121 |
| Hg–Cl from 2.95 Å | 4 | 3.084 | 0.0152 | 0.0069 | 0.0448 | 2.954 to 3.276 | 0.0305 to 0.0570 |
| Hg–Cl from 3.57 Å | 1 | 3.570 | 0.0000 | 0.0061 | 0.0428 | 3.570 to 3.570 | 0.0428 to 0.0428 |
| K–Ag from 3.70 Å | 2 | 3.735 | 0.0014 | 0.0070 | 0.0428 | 3.697 to 3.773 | 0.0400 to 0.0455 |
| K–Ag from 3.99 Å | 1 | 3.987 | 0.0000 | 0.0081 | 0.0564 | 3.987 to 3.987 | 0.0564 to 0.0564 |
| K–Ag from 4.22 Å | 2 | 4.245 | 0.0005 | 0.0095 | 0.0794 | 4.223 to 4.266 | 0.0710 to 0.0878 |
| K–Ag from 4.76 Å | 1 | 4.760 | 0.0000 | 0.0099 | 0.0802 | 4.760 to 4.760 | 0.0802 to 0.0802 |
| Ag–Hg | 1 | 2.884 | 0.0000 | 0.0041 | 0.0311 | 2.884 to 2.884 | 0.0311 to 0.0311 |

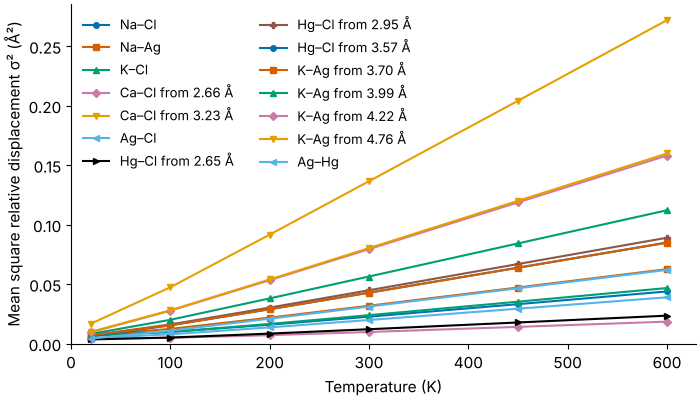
The mean σ² of each kind of near contact in F3-1. A stiff bond has a small value that rises slowly.

#### Pair distribution

Every pair within 13.5 Å adds a Gaussian of variance σ² at its distance. With ρᵢⱼ(r) the pairs of two elements per Å and per atom, each counted from both of its atoms, ρ the atoms per Å³ and w an element's weight, G(r) = Σ wᵢ·wⱼ·ρᵢⱼ(r)/(⟨w⟩²·r) − 4πr·ρ. Here ρ = 1/26.353. For X-rays w is taken as the atomic number, and for neutrons it is the natural element's scattering length in pymatgen's table. At 300 K, in 1/Å²:

| r (Å) | X-rays | neutrons |
| --- | --- | --- |
| 1.20 | −0.57 | −0.57 |
| 1.30 | −0.62 | −0.62 |
| 1.40 | −0.67 | −0.67 |
| 1.50 | −0.72 | −0.72 |
| 1.60 | −0.76 | −0.76 |
| 1.70 | −0.81 | −0.81 |
| 1.80 | −0.86 | −0.86 |
| 1.90 | −0.91 | −0.91 |
| 2.00 | −0.95 | −0.95 |
| 2.10 | −1.00 | −1.00 |
| 2.20 | −1.03 | −1.04 |
| 2.30 | −1.00 | −1.05 |
| 2.40 | −0.69 | −0.90 |
| 2.50 | 0.09 | −0.43 |
| 2.60 | 1.46 | 0.74 |
| 2.70 | 2.93 | 2.16 |
| 2.80 | 2.23 | 1.56 |
| 2.90 | 0.54 | −0.01 |
| 3.00 | −0.21 | −0.68 |
| 3.10 | −0.51 | −0.89 |
| 3.20 | −0.74 | −1.00 |
| 3.30 | −0.85 | −0.94 |
| 3.40 | −0.72 | −0.56 |
| 3.50 | −0.36 | 0.20 |
| 3.60 | 0.10 | 1.07 |
| 3.70 | 0.43 | 1.68 |
| 3.80 | 0.60 | 1.93 |
| 3.90 | 0.67 | 1.91 |
| 4.00 | 0.70 | 1.68 |
| 4.10 | 0.68 | 1.27 |
| 4.20 | 0.50 | 0.71 |
| 4.30 | 0.18 | 0.08 |
| 4.40 | −0.14 | −0.45 |
| 4.50 | −0.35 | −0.81 |
| 4.60 | −0.44 | −0.99 |
| 4.70 | −0.40 | −1.03 |
| 4.80 | −0.23 | −0.97 |
| 4.90 | −0.01 | −0.86 |
| 5.00 | 0.05 | −0.78 |
| 5.10 | −0.09 | −0.76 |
| 5.20 | −0.22 | −0.64 |
| 5.30 | −0.16 | −0.24 |
| 5.40 | 0.01 | 0.22 |
| 5.50 | 0.02 | 0.24 |
| 5.60 | −0.13 | −0.18 |
| 5.70 | −0.22 | −0.53 |
| 5.80 | −0.17 | −0.62 |
| 5.90 | −0.06 | −0.57 |
| 6.00 | 0.06 | −0.45 |
| 6.10 | 0.20 | −0.24 |
| 6.20 | 0.38 | 0.07 |
| 6.30 | 0.55 | 0.44 |
| 6.40 | 0.68 | 0.80 |
| 6.50 | 0.75 | 1.11 |
| 6.60 | 0.68 | 1.25 |
| 6.70 | 0.42 | 1.16 |
| 6.80 | 0.04 | 0.83 |
| 6.90 | −0.36 | 0.37 |
| 7.00 | −0.66 | −0.08 |
| 7.10 | −0.78 | −0.40 |
| 7.20 | −0.65 | −0.45 |
| 7.30 | −0.26 | −0.20 |
| 7.40 | 0.35 | 0.28 |
| 7.50 | 0.95 | 0.77 |
| 7.60 | 1.24 | 0.95 |
| 7.70 | 1.10 | 0.74 |
| 7.80 | 0.69 | 0.31 |
| 7.90 | 0.26 | −0.14 |
| 8.00 | −0.02 | −0.46 |

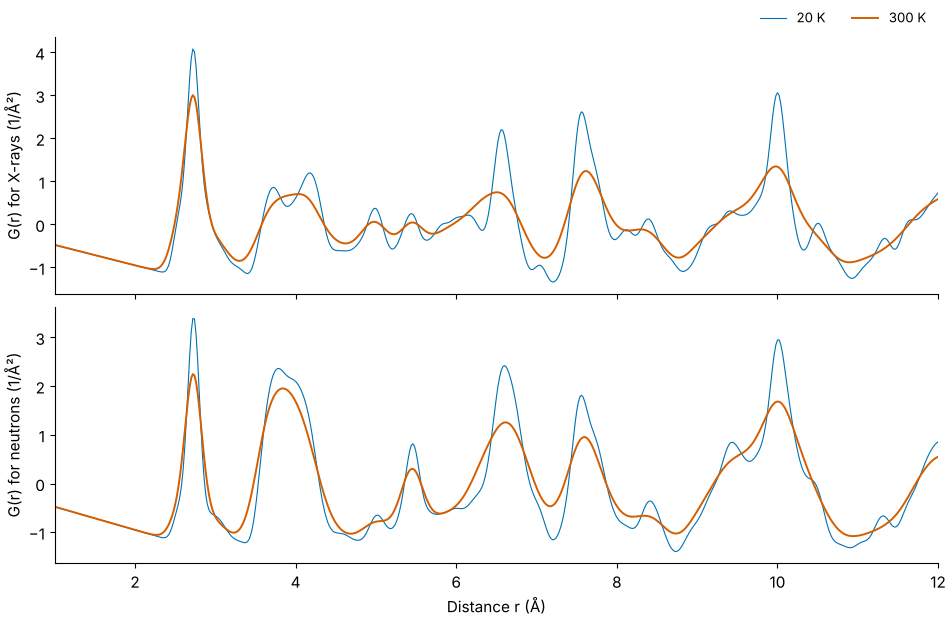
The reduced pair distribution function of F3-1 at 20 and 300 K, weighted for X-rays and for neutrons. The peaks' widths come from harmonic vibration alone, with no instrument's blur.

#### Kinetic energies and isotopes

An atom's kinetic energy K is half of its share of every mode's energy, and its mean force constant is its mass times its mean square angular frequency. K exceeds the classical 3kT/2 by an amount that, when hot, goes as the force constant over the mass, so among one element's sites the stiffest draws the heavy isotopes most. Modes too soft to count elsewhere are given their classical energy here. For a nominal isotope one unit heavier than the element's mean mass m, whether or not it has one, ln β = (K/kT − 3/2)/(m + 1), to first order in the mass. For the first site below at 300 K that is (41.199/25.852 − 1.5)/(22.99 + 1) = 3.90×10⁻³. Between two phases at equilibrium the difference of their 1000 ln β is the vibrational part of the fractionation, per thousand. In the heaviest elements the nucleus's size matters more.

| Element | Atoms | Nearest neighbour (Å) | K at 20 K (meV) | K at 300 K | K at 600 K | Force constant (N/m) | 1000 ln β at 300 K | At 600 K |
| --- | --- | --- | --- | --- | --- | --- | --- | --- |
| Na | 1 | 2.682 | 16.027 | 41.199 | 78.782 | 45 | 3.90 | 0.99 |
| Na | 1 | 2.723 | 14.231 | 40.655 | 78.503 | 35 | 3.03 | 0.76 |
| Cl | 1 | 2.685 | 13.634 | 40.608 | 78.481 | 52 | 1.94 | 0.49 |
| Cl | 1 | 2.725 | 12.930 | 40.394 | 78.372 | 46 | 1.72 | 0.43 |
| Cl | 1 | 2.494 | 13.832 | 40.680 | 78.517 | 54 | 2.02 | 0.51 |
| Cl | 1 | 2.556 | 12.905 | 40.616 | 78.488 | 53 | 1.95 | 0.49 |
| Cl | 1 | 2.722 | 13.847 | 40.766 | 78.563 | 57 | 2.11 | 0.53 |
| Cl | 1 | 2.729 | 13.824 | 40.756 | 78.558 | 57 | 2.10 | 0.53 |
| Cl | 1 | 2.724 | 13.395 | 40.707 | 78.534 | 55 | 2.05 | 0.52 |
| Cl | 1 | 2.734 | 13.296 | 40.692 | 78.526 | 55 | 2.03 | 0.51 |
| Cl | 1 | 2.614 | 12.856 | 40.506 | 78.430 | 49 | 1.83 | 0.46 |
| Cl | 1 | 2.536 | 16.057 | 41.332 | 78.851 | 73 | 2.71 | 0.69 |
| Cl | 1 | 2.639 | 13.709 | 40.618 | 78.486 | 52 | 1.95 | 0.49 |
| Cl | 1 | 2.649 | 13.408 | 40.660 | 78.509 | 54 | 2.00 | 0.51 |
| Cl | 1 | 2.714 | 13.685 | 40.746 | 78.553 | 56 | 2.09 | 0.53 |
| Cl | 1 | 2.711 | 13.891 | 40.828 | 78.595 | 59 | 2.18 | 0.55 |
| Cl | 1 | 2.750 | 13.757 | 40.620 | 78.487 | 53 | 1.95 | 0.49 |
| Cl | 1 | 2.695 | 14.387 | 40.851 | 78.606 | 59 | 2.20 | 0.56 |
| Cl | 1 | 2.713 | 13.907 | 40.830 | 78.596 | 59 | 2.18 | 0.55 |
| Cl | 1 | 2.717 | 13.854 | 40.819 | 78.591 | 58 | 2.17 | 0.55 |
| Cl | 1 | 2.731 | 13.683 | 40.701 | 78.530 | 55 | 2.04 | 0.52 |
| Cl | 1 | 2.728 | 13.672 | 40.697 | 78.528 | 55 | 2.04 | 0.52 |
| Cl | 1 | 2.733 | 13.245 | 40.615 | 78.486 | 52 | 1.95 | 0.49 |
| Cl | 1 | 2.715 | 13.524 | 40.740 | 78.550 | 56 | 2.08 | 0.53 |
| Cl | 1 | 2.716 | 14.048 | 40.765 | 78.562 | 57 | 2.11 | 0.53 |
| Cl | 1 | 2.689 | 13.284 | 40.644 | 78.502 | 53 | 1.98 | 0.50 |
| Cl | 1 | 2.682 | 14.597 | 40.817 | 78.587 | 58 | 2.16 | 0.55 |
| Cl | 1 | 2.672 | 15.268 | 40.966 | 78.662 | 62 | 2.32 | 0.59 |
| Cl | 1 | 2.544 | 14.502 | 40.918 | 78.640 | 61 | 2.27 | 0.58 |
| Cl | 1 | 2.702 | 13.738 | 40.632 | 78.494 | 53 | 1.97 | 0.50 |
| K | 1 | 3.034 | 10.914 | 39.942 | 78.142 | 36 | 1.12 | 0.28 |
| K | 1 | 2.984 | 11.271 | 40.012 | 78.178 | 39 | 1.19 | 0.30 |
| Ca | 1 | 2.660 | 17.848 | 41.911 | 79.149 | 102 | 2.95 | 0.75 |
| Ca | 1 | 2.689 | 17.878 | 41.917 | 79.152 | 102 | 2.96 | 0.75 |
| Ca | 1 | 2.716 | 17.324 | 41.700 | 79.040 | 95 | 2.75 | 0.70 |
| Ca | 1 | 2.713 | 17.323 | 41.715 | 79.048 | 95 | 2.77 | 0.70 |
| Ca | 1 | 2.714 | 17.053 | 41.619 | 78.998 | 92 | 2.68 | 0.68 |
| Ca | 1 | 2.675 | 17.024 | 41.597 | 78.987 | 91 | 2.65 | 0.67 |
| Ca | 1 | 2.678 | 17.429 | 41.794 | 79.089 | 98 | 2.84 | 0.72 |
| Ca | 1 | 2.702 | 15.378 | 41.192 | 78.781 | 78 | 2.27 | 0.58 |
| Ca | 1 | 2.713 | 17.369 | 41.725 | 79.053 | 96 | 2.77 | 0.70 |
| Ca | 1 | 2.717 | 17.297 | 41.703 | 79.042 | 95 | 2.75 | 0.70 |
| Ag | 1 | 2.536 | 6.411 | 39.328 | 77.833 | 48 | 0.20 | 0.05 |
| Ag | 1 | 2.494 | 6.803 | 39.385 | 77.862 | 53 | 0.22 | 0.05 |
| Ag | 1 | 2.639 | 6.561 | 39.268 | 77.803 | 42 | 0.17 | 0.04 |
| Hg | 1 | 2.647 | 4.786 | 39.014 | 77.674 | 38 | 0.05 | 0.01 |

### Limits

As a test, six supercells were drawn from the harmonic phonons' own distribution of displacements, with zero-point motion. This is the rms force that the harmonic constants miss in them, as a share of the whole, at the first of 100, 300 and 600 K where it passes 40%. The test's supercell is smaller than the phonons', and has harmonic constants of its own. A large share need not shift an element's mean frequency much.

| T (K) | All atoms of F3-1 | Na | Cl | K | Ca | Ag | Hg |
| --- | --- | --- | --- | --- | --- | --- | --- |
| 100 | 25% | 26% | 25% | 26% | 22% | 44% | 29% |
| 300 | 43% | 47% | 41% | 49% | 35% | 70% | 56% |

The motion is harmonic, so the peaks are symmetric. These values have no error bar of their own. The potential has no spins, so magnetic order, its heat capacity and its coupling to the lattice are left out. In F3-1 43% of the rms force at 300 K isn't harmonic, so its values at that temperature and above are rough. For Ag in F3-1 44% of the rms force isn't harmonic at 100 K, so that element's motion is rough from there. No separate long-range electric term is added to the phonons, so the splitting of longitudinal from transverse optical modes is missing at Γ and rough near it. Neutrons are strongly absorbed by natural Hg, and that absorption is left out.

## Optical properties of K2Na2Ca10Ag3HgCl28 in polymorph F3-1

It is one ordered structure, in space group P1.

#### Set-up

The cell has 46 atoms, and these vectors in Å, which fix the axes x, y and z and all fractional coordinates: a₁ = (6.5252, -0.0034, 0.0122); a₂ = (0.0159, 7.5453, -0.0078); a₃ = (0.4779, 2.0102, 24.4671). The ground state is that of r²SCAN+rVV10 in VASP, at 600 eV on a 5×5×2 mesh, with 405 valence electrons. No Hubbard U is added. The spins are all under 0.05 μB, as in the relaxation, which need not be the lowest order.

```
       N       E                     dE             d eps       ncg     rms          rms(c)
DAV:   1     0.681265139374E+04    0.68127E+04   -0.19232E+05 28350   0.170E+03
DAV:   2     0.700702210278E+03   -0.61119E+04   -0.59082E+04 37275   0.760E+02
DAV:   3    -0.529239364525E+03   -0.12299E+04   -0.11887E+04 44520   0.360E+02
DAV:   4    -0.657766212602E+03   -0.12853E+03   -0.12509E+03 44790   0.139E+02
DAV:   5    -0.669087164585E+03   -0.11321E+02   -0.11103E+02 44910   0.386E+01
DAV:   6    -0.670532893031E+03   -0.14457E+01   -0.14224E+01 45705   0.116E+01    0.404E+01
DAV:   7    -0.519021785306E+03    0.15151E+03   -0.71335E+01 35070   0.372E+01    0.275E+01
DAV:   8    -0.512549027093E+03    0.64728E+01   -0.17034E+01 47580   0.141E+01    0.247E+01
DAV:   9    -0.510112758099E+03    0.24363E+01   -0.12111E+01 43335   0.104E+01    0.177E+01
DAV:  10    -0.510605815740E+03   -0.49306E+00   -0.32927E+00 42705   0.652E+00    0.597E+00
DAV:  11    -0.510475514927E+03    0.13030E+00   -0.77345E-01 47805   0.510E+00    0.154E+00
DAV:  12    -0.510478752323E+03   -0.32374E-02   -0.14104E-01 41445   0.136E+00    0.940E-01
DAV:  13    -0.510476378192E+03    0.23741E-02   -0.17056E-02 43575   0.100E+00    0.592E-01
DAV:  14    -0.510476190343E+03    0.18785E-03   -0.12345E-02 39285   0.650E-01    0.236E-01
DAV:  15    -0.510475268789E+03    0.92155E-03   -0.42214E-03 39120   0.358E-01    0.170E-01
DAV:  16    -0.510474522158E+03    0.74663E-03   -0.22178E-03 43125   0.256E-01    0.113E-01
DAV:  17    -0.510474212117E+03    0.31004E-03   -0.13552E-03 44310   0.141E-01    0.865E-02
DAV:  18    -0.510473981364E+03    0.23075E-03   -0.26162E-04 42735   0.883E-02    0.615E-02
DAV:  19    -0.510473636068E+03    0.34530E-03   -0.19948E-04 39360   0.142E-01    0.225E-02
DAV:  20    -0.510473539299E+03    0.96769E-04   -0.39981E-04 40110   0.871E-02    0.283E-02
DAV:  21    -0.510473547981E+03   -0.86814E-05   -0.30321E-04 35760   0.445E-02    0.243E-02
DAV:  22    -0.510473541805E+03    0.61759E-05   -0.14199E-05 23280   0.226E-02
   1 F= -.51047354E+03 E0= -.51046544E+03  d E =-.162057E-01  mag=    -0.0001
```

Its density was then held while many empty bands were found on other meshes. ε₂ is the sum of the squared dipoles of all the vertical transitions at each energy, broadened by Gaussians of 0.2 eV, and ε₁ follows from it by the Kramers–Kronig relation. This treats electrons and holes as independent, so it has no excitons, no local fields and no transitions that need a phonon. These are the optical run's main settings.

```
ENCUT = 600
NBANDS = 536
ISMEAR = 0
SIGMA = 0.2
ISPIN = 2
METAGGA = R2SCAN
LUSE_VDW = True
BPARAM = 11.95
CPARAM = 0.0093
ICHARG = 11
LOPTICS = True
OMEGAMAX = 120
NEDOS = 12001
CSHIFT = 0.01
```

#### Convergence

Bands cross the Fermi level, so there is no gap, and the free electrons screen light with a plasma energy ωp, which their velocities at the Fermi level set. A run is complete up to its top band's lowest level, measured from the Fermi level, and VASP rounds the number of bands up to suit its processors.

On the 2×2×2 mesh VASP gives this tensor of ωp², in eV²:

```
 plasma frequency squared (from intraband transitions)
       0.000       0.000      -0.000
       0.000       0.000      -0.000
      -0.000      -0.000       0.000
```

On the 3×2×2 mesh VASP gives this tensor of ωp², in eV²:

```
 plasma frequency squared (from intraband transitions)
       0.858      -0.015       0.002
      -0.015       0.002      -0.000
       0.002      -0.000       0.000
```

On the 3×3×2 mesh VASP gives this tensor of ωp², in eV²:

```
 plasma frequency squared (from intraband transitions)
       0.849      -0.002       0.002
      -0.002       0.052      -0.000
       0.002      -0.000       0.000
```

| Mesh | Distinct points | Bands | Complete to (eV) | ωp² along x (eV²) | Along y | Along z |
| --- | --- | --- | --- | --- | --- | --- |
| 2×2×2 | 8 | 540 | 20.57 | 0.00 | 0.00 | 0.00 |
| 3×2×2 | 8 | 540 | 20.69 | 0.86 | 0.00 | 0.00 |
| 3×3×2 | 10 | 540 | 20.69 | 0.85 | 0.05 | 0.00 |

A metal's sums are rough, so the meshes are averaged. Symmetry cancels the velocity at every point of the 2×2×2 mesh, so its ωp² is left out of the mean, and it takes the others'. The free electrons add −ωp² / (ω (ω + iγ)) to the tensor, with an assumed damping γ of 0.1 eV. VASP's mean ωp² is 0.293 eV², whose root is 0.54 eV. That is rough, and its filling is smeared by 0.2 eV. The calculation of the carriers, which interpolates the bands to a far denser mesh, gave principal plasma energies of under 0.01, 0.223 and 0.927 eV. Those are used from here on, along their own axes: under 0.01 eV along (0.00, 0.00, 1.00), 0.223 eV along (0.01, 1.00, 0.00) and 0.927 eV along (1.00, -0.01, 0.00).

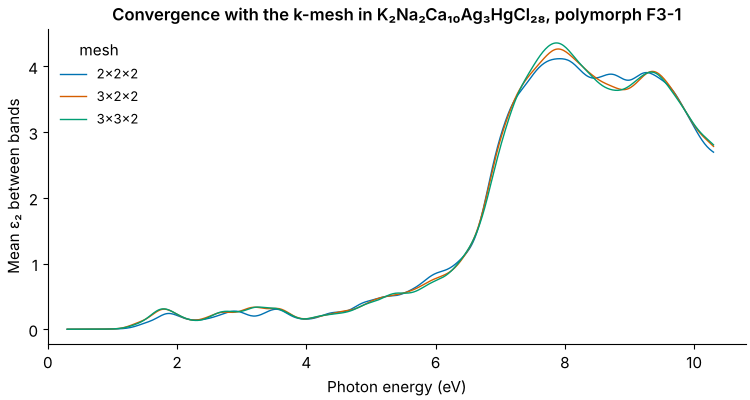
The mean ε₂ of transitions between bands on each k-mesh, as calculated, with no shift and no further smoothing.

#### The spectrum

 These are rows of VASP's imaginary part, every 0.1 eV and then every 0.5, on the 3×3×2 mesh, which has only the transitions between bands.

```
  frequency dependent IMAGINARY DIELECTRIC FUNCTION (independent particle, no local field effects) density-density
     E(ev)      X         Y         Z
    0.100000    0.000122    0.000107    0.000132
    0.200000    0.000247    0.000216    0.000268
    0.300000    0.000378    0.000331    0.000410
    0.400000    0.000519    0.000454    0.000565
    0.500000    0.000677    0.000594    0.000737
    0.600000    0.000875    0.000768    0.000938
    0.700000    0.001195    0.001035    0.001190
    0.800000    0.001877    0.001544    0.001554
    0.900000    0.003398    0.002610    0.002228
    1.000000    0.006693    0.005362    0.003855
    1.100000    0.014145    0.013833    0.008271
    1.200000    0.029581    0.034954    0.019385
    1.300000    0.053918    0.067897    0.044243
    1.400000    0.083257    0.095372    0.099190
    1.500000    0.117569    0.106291    0.212612
    1.600000    0.159949    0.117753    0.380118
    1.700000    0.203161    0.152690    0.507797
    1.800000    0.236981    0.206833    0.489213
    1.900000    0.259895    0.243463    0.343622
    2.000000    0.266326    0.237373    0.185409
    2.100000    0.243673    0.204754    0.092393
    2.200000    0.206883    0.165567    0.066539
    2.300000    0.196421    0.128332    0.078576
    2.400000    0.229567    0.103930    0.112105
    2.500000    0.295132    0.096949    0.169606
    2.600000    0.362036    0.102968    0.242178
    2.700000    0.389584    0.117230    0.297262
    2.800000    0.371899    0.137792    0.310964
    2.900000    0.349069    0.165258    0.288648
    3.000000    0.369974    0.203579    0.251604
    3.100000    0.438811    0.252595    0.224806
    3.200000    0.482280    0.297443    0.222440
    3.300000    0.438418    0.328754    0.243229
    3.400000    0.352013    0.351399    0.281950
    3.500000    0.296186    0.349044    0.318491
    3.600000    0.272150    0.301181    0.322039
    3.700000    0.242076    0.228642    0.289100
    3.800000    0.197714    0.166561    0.239408
    3.900000    0.163291    0.134505    0.197121
    4.000000    0.157127    0.138022    0.183348
    4.100000    0.172788    0.166048    0.195595
    4.200000    0.191818    0.198741    0.213193
    4.300000    0.201297    0.229111    0.222504
    4.400000    0.197942    0.267898    0.222901
    4.500000    0.187659    0.317879    0.219896
    4.600000    0.188153    0.363249    0.222294
    4.700000    0.221597    0.398108    0.238021
    4.800000    0.292763    0.427533    0.267053
    4.900000    0.373560    0.448766    0.301673
    5.000000    0.428995    0.463511    0.336151
    5.100000    0.463017    0.478020    0.385081
    5.200000    0.502336    0.489141    0.466726
    5.300000    0.545245    0.493992    0.550352
    5.400000    0.566305    0.505198    0.580223
    5.500000    0.558121    0.537109    0.556328
    5.600000    0.550151    0.582063    0.531023
    5.700000    0.586247    0.620009    0.540037
    5.800000    0.680010    0.642337    0.577856
    5.900000    0.791726    0.656935    0.624354
    6.000000    0.864451    0.677400    0.676155
    6.100000    0.888230    0.706578    0.760210
    6.200000    0.906065    0.741482    0.903967
    6.300000    0.951842    0.800822    1.090755
    6.400000    1.028874    0.910064    1.271112
    6.500000    1.149985    1.069138    1.417820
    6.600000    1.347665    1.284636    1.549630
    6.700000    1.641043    1.601512    1.710012
    6.800000    2.008087    2.037284    1.944957
    6.900000    2.391941    2.505993    2.274207
    7.000000    2.740411    2.893266    2.668191
    7.100000    3.046866    3.185007    3.073799
    7.200000    3.329042    3.430713    3.429462
    7.300000    3.586174    3.646027    3.678089
    7.400000    3.822512    3.828463    3.823744
    7.500000    4.057577    3.986182    3.926610
    7.600000    4.272855    4.129941    4.025152
    7.700000    4.417093    4.276334    4.106197
    7.800000    4.474266    4.414218    4.138666
    7.900000    4.463310    4.486919    4.116008
    8.000000    4.390613    4.456550    4.058324
    8.100000    4.268408    4.339734    3.988548
    8.200000    4.141864    4.182038    3.920607
    8.300000    4.043150    4.022749    3.851720
    8.400000    3.959647    3.868705    3.779271
    8.500000    3.864638    3.724326    3.726019
    8.600000    3.746927    3.624007    3.718674
    8.700000    3.623381    3.582463    3.752280
    8.800000    3.539191    3.574478    3.796493
    8.900000    3.535715    3.591149    3.830648
    9.000000    3.610454    3.644908    3.860000
    9.100000    3.716454    3.730941    3.899358
    9.200000    3.802530    3.825927    3.951548
    9.300000    3.836900    3.898438    3.994817
    9.400000    3.796809    3.909971    3.995518
    9.500000    3.679125    3.847259    3.938200
    9.600000    3.515466    3.747983    3.830193
    9.700000    3.345832    3.648135    3.689117
    9.800000    3.186978    3.537447    3.530946
    9.900000    3.036429    3.407998    3.356338
   10.000000    2.897105    3.285078    3.173009
   10.100000    2.784498    3.177947    3.021144
   10.200000    2.706643    3.061339    2.927197
   10.300000    2.650323    2.912709    2.857794
   10.500000    2.534867    2.590878    2.628239
   11.000000    2.264713    2.331380    2.280579
   11.500000    2.463778    2.282733    2.286720
   12.000000    2.570529    2.480351    2.477423
   12.500000    2.554684    2.572986    2.537187
   13.000000    2.419724    2.537855    2.517320
   13.500000    2.311790    2.330991    2.353618
   14.000000    2.020947    2.027613    2.028386
   14.500000    1.948294    1.830779    1.886785
   15.000000    1.576109    1.562832    1.610345
   15.500000    1.451097    1.408438    1.395778
   16.000000    1.296419    1.277143    1.265654
   16.500000    1.201964    1.164792    1.164953
   17.000000    1.111774    1.124499    1.058561
   17.500000    1.050972    1.050067    1.006577
   18.000000    0.949061    0.939141    0.951725
   18.500000    0.834838    0.834173    0.881655
   19.000000    0.747364    0.754837    0.807325
   19.500000    0.675431    0.655875    0.727914
   20.000000    0.688438    0.645454    0.686581
   20.500000    0.601907    0.605625    0.632322
```

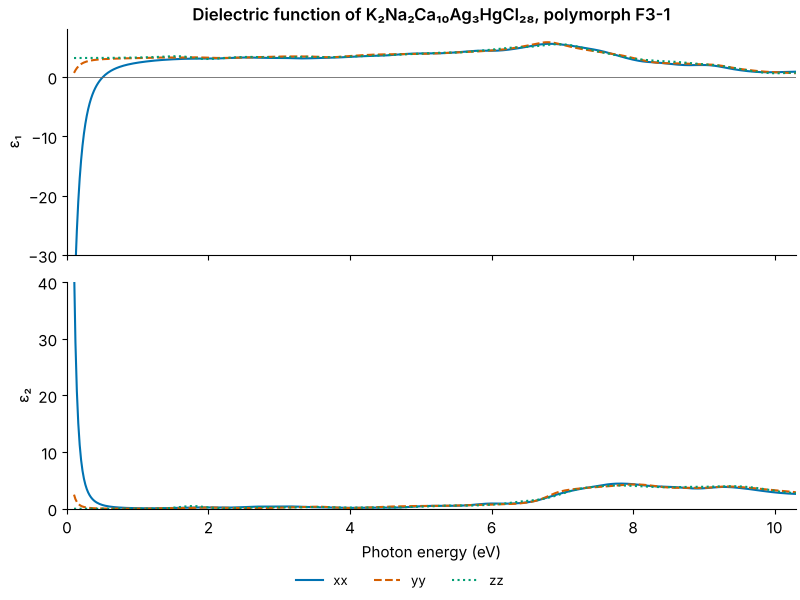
The real (top) and imaginary (bottom) diagonal parts of the dielectric tensor from independent transitions in r²SCAN+rVV10, with the free electrons' term. It is drawn from 0.1 eV, with the scales cut.

The table gives the tensor that results, in the axes above, each value as a mean over 0.02 eV. The complex index is n + ik = √ε, the absorption coefficient is α = 4πk/λ, and the reflectance face on is |(√ε − 1)/(√ε + 1)|². In the table n, k and α are those of the mean of the tensor's diagonal, and R is the mean over its three principal polarisations.

| Energy (eV) | ε₁ xx | ε₁ yy | ε₁ zz | ε₂ xx | ε₂ yy | ε₂ zz | n | k | α (1/µm) | R (%) |
| --- | --- | --- | --- | --- | --- | --- | --- | --- | --- | --- |
| 0.2 | -14.00 | 2.18 | 3.20 | 8.60 | 0.50 | 0.00 | 0.807 | 1.877 | 3.81 | 29.9 |
| 0.3 | -5.40 | 2.68 | 3.20 | 2.87 | 0.17 | 0.00 | 0.770 | 0.656 | 2.00 | 28.4 |
| 0.4 | -1.85 | 2.89 | 3.21 | 1.26 | 0.07 | 0.00 | 1.204 | 0.185 | 0.75 | 24.0 |
| 0.5 | -0.10 | 3.00 | 3.22 | 0.66 | 0.04 | 0.00 | 1.430 | 0.082 | 0.41 | 12.4 |
| 0.6 | 0.89 | 3.06 | 3.22 | 0.39 | 0.02 | 0.00 | 1.547 | 0.044 | 0.27 | 5.5 |
| 0.7 | 1.50 | 3.10 | 3.23 | 0.25 | 0.02 | 0.00 | 1.617 | 0.027 | 0.19 | 5.7 |
| 0.8 | 1.91 | 3.14 | 3.25 | 0.17 | 0.01 | 0.00 | 1.663 | 0.018 | 0.15 | 6.2 |
| 0.9 | 2.20 | 3.17 | 3.26 | 0.12 | 0.01 | 0.00 | 1.696 | 0.013 | 0.12 | 6.6 |
| 1.0 | 2.41 | 3.19 | 3.28 | 0.09 | 0.01 | 0.00 | 1.722 | 0.010 | 0.10 | 7.0 |
| 1.1 | 2.58 | 3.23 | 3.31 | 0.08 | 0.02 | 0.01 | 1.743 | 0.010 | 0.11 | 7.3 |
| 1.2 | 2.72 | 3.26 | 3.35 | 0.07 | 0.03 | 0.02 | 1.763 | 0.012 | 0.15 | 7.6 |
| 1.3 | 2.83 | 3.28 | 3.39 | 0.09 | 0.07 | 0.04 | 1.780 | 0.018 | 0.24 | 7.9 |
| 1.4 | 2.92 | 3.28 | 3.44 | 0.11 | 0.10 | 0.09 | 1.793 | 0.027 | 0.38 | 8.1 |
| 1.5 | 2.99 | 3.27 | 3.49 | 0.13 | 0.11 | 0.17 | 1.803 | 0.038 | 0.58 | 8.2 |
| 1.6 | 3.04 | 3.28 | 3.49 | 0.16 | 0.11 | 0.31 | 1.809 | 0.054 | 0.87 | 8.3 |
| 1.7 | 3.08 | 3.30 | 3.38 | 0.19 | 0.13 | 0.44 | 1.805 | 0.070 | 1.21 | 8.3 |
| 1.8 | 3.09 | 3.31 | 3.21 | 0.22 | 0.17 | 0.47 | 1.792 | 0.080 | 1.46 | 8.1 |
| 1.9 | 3.10 | 3.29 | 3.07 | 0.23 | 0.21 | 0.37 | 1.777 | 0.077 | 1.47 | 7.9 |
| 2.0 | 3.10 | 3.25 | 3.04 | 0.23 | 0.22 | 0.23 | 1.770 | 0.064 | 1.30 | 7.8 |
| 2.1 | 3.12 | 3.22 | 3.10 | 0.22 | 0.20 | 0.12 | 1.774 | 0.051 | 1.08 | 7.8 |
| 2.2 | 3.15 | 3.21 | 3.18 | 0.20 | 0.17 | 0.08 | 1.784 | 0.042 | 0.94 | 8.0 |
| 2.3 | 3.20 | 3.23 | 3.25 | 0.20 | 0.14 | 0.08 | 1.797 | 0.039 | 0.92 | 8.1 |
| 2.4 | 3.25 | 3.25 | 3.32 | 0.24 | 0.13 | 0.10 | 1.810 | 0.043 | 1.04 | 8.3 |
| 2.5 | 3.28 | 3.28 | 3.37 | 0.29 | 0.12 | 0.15 | 1.820 | 0.051 | 1.30 | 8.5 |
| 2.6 | 3.28 | 3.31 | 3.38 | 0.34 | 0.11 | 0.22 | 1.824 | 0.062 | 1.62 | 8.6 |
| 2.7 | 3.25 | 3.34 | 3.36 | 0.38 | 0.12 | 0.27 | 1.823 | 0.070 | 1.91 | 8.6 |
| 2.8 | 3.22 | 3.38 | 3.33 | 0.38 | 0.13 | 0.29 | 1.821 | 0.073 | 2.08 | 8.5 |
| 2.9 | 3.22 | 3.41 | 3.30 | 0.38 | 0.15 | 0.28 | 1.821 | 0.074 | 2.18 | 8.5 |
| 3.0 | 3.22 | 3.44 | 3.29 | 0.39 | 0.18 | 0.25 | 1.823 | 0.075 | 2.28 | 8.6 |
| 3.1 | 3.20 | 3.46 | 3.31 | 0.40 | 0.22 | 0.23 | 1.825 | 0.077 | 2.43 | 8.6 |
| 3.2 | 3.16 | 3.47 | 3.35 | 0.39 | 0.26 | 0.22 | 1.826 | 0.080 | 2.59 | 8.6 |
| 3.3 | 3.14 | 3.47 | 3.39 | 0.35 | 0.29 | 0.25 | 1.827 | 0.081 | 2.71 | 8.6 |
| 3.4 | 3.14 | 3.46 | 3.40 | 0.30 | 0.32 | 0.29 | 1.828 | 0.083 | 2.87 | 8.7 |
| 3.5 | 3.17 | 3.43 | 3.38 | 0.26 | 0.35 | 0.33 | 1.826 | 0.086 | 3.06 | 8.6 |
| 3.6 | 3.20 | 3.37 | 3.34 | 0.24 | 0.35 | 0.31 | 1.819 | 0.083 | 3.02 | 8.5 |
| 3.7 | 3.23 | 3.33 | 3.33 | 0.21 | 0.28 | 0.27 | 1.817 | 0.070 | 2.62 | 8.5 |
| 3.8 | 3.27 | 3.36 | 3.36 | 0.18 | 0.19 | 0.23 | 1.826 | 0.055 | 2.11 | 8.6 |
| 3.9 | 3.33 | 3.44 | 3.40 | 0.15 | 0.14 | 0.21 | 1.842 | 0.045 | 1.78 | 8.8 |
| 4.0 | 3.40 | 3.53 | 3.45 | 0.15 | 0.13 | 0.20 | 1.861 | 0.043 | 1.73 | 9.1 |
| 4.1 | 3.47 | 3.62 | 3.50 | 0.17 | 0.15 | 0.20 | 1.879 | 0.046 | 1.91 | 9.3 |
| 4.2 | 3.51 | 3.69 | 3.54 | 0.19 | 0.18 | 0.21 | 1.893 | 0.052 | 2.21 | 9.6 |
| 4.3 | 3.54 | 3.75 | 3.57 | 0.21 | 0.24 | 0.21 | 1.904 | 0.058 | 2.53 | 9.7 |
| 4.4 | 3.57 | 3.79 | 3.62 | 0.21 | 0.30 | 0.21 | 1.914 | 0.063 | 2.80 | 9.9 |
| 4.5 | 3.63 | 3.81 | 3.67 | 0.19 | 0.35 | 0.22 | 1.925 | 0.066 | 3.02 | 10.1 |
| 4.6 | 3.71 | 3.82 | 3.73 | 0.19 | 0.39 | 0.23 | 1.939 | 0.070 | 3.25 | 10.3 |
| 4.7 | 3.81 | 3.84 | 3.79 | 0.22 | 0.42 | 0.25 | 1.954 | 0.076 | 3.63 | 10.5 |
| 4.8 | 3.89 | 3.86 | 3.85 | 0.29 | 0.46 | 0.28 | 1.968 | 0.087 | 4.23 | 10.7 |
| 4.9 | 3.94 | 3.86 | 3.91 | 0.37 | 0.48 | 0.32 | 1.978 | 0.098 | 4.87 | 10.9 |
| 5.0 | 3.97 | 3.89 | 3.96 | 0.44 | 0.48 | 0.36 | 1.987 | 0.107 | 5.43 | 11.0 |
| 5.1 | 3.97 | 3.93 | 4.01 | 0.49 | 0.49 | 0.40 | 1.996 | 0.115 | 5.94 | 11.2 |
| 5.2 | 3.98 | 3.97 | 4.07 | 0.51 | 0.50 | 0.46 | 2.005 | 0.123 | 6.46 | 11.3 |
| 5.3 | 4.01 | 4.01 | 4.09 | 0.51 | 0.51 | 0.52 | 2.013 | 0.128 | 6.89 | 11.5 |
| 5.4 | 4.07 | 4.08 | 4.10 | 0.51 | 0.53 | 0.55 | 2.024 | 0.131 | 7.19 | 11.6 |
| 5.5 | 4.15 | 4.15 | 4.12 | 0.53 | 0.57 | 0.55 | 2.039 | 0.135 | 7.50 | 11.9 |
| 5.6 | 4.25 | 4.20 | 4.18 | 0.57 | 0.61 | 0.54 | 2.057 | 0.140 | 7.94 | 12.1 |
| 5.7 | 4.35 | 4.25 | 4.28 | 0.65 | 0.65 | 0.55 | 2.077 | 0.148 | 8.57 | 12.5 |
| 5.8 | 4.42 | 4.30 | 4.38 | 0.76 | 0.67 | 0.59 | 2.096 | 0.161 | 9.45 | 12.8 |
| 5.9 | 4.44 | 4.38 | 4.49 | 0.87 | 0.69 | 0.65 | 2.113 | 0.174 | 10.43 | 13.1 |
| 6.0 | 4.42 | 4.47 | 4.60 | 0.92 | 0.73 | 0.71 | 2.129 | 0.185 | 11.25 | 13.3 |
| 6.1 | 4.45 | 4.57 | 4.73 | 0.91 | 0.77 | 0.80 | 2.150 | 0.192 | 11.90 | 13.6 |
| 6.2 | 4.55 | 4.69 | 4.86 | 0.90 | 0.80 | 0.94 | 2.177 | 0.202 | 12.67 | 14.1 |
| 6.3 | 4.70 | 4.85 | 4.95 | 0.93 | 0.85 | 1.10 | 2.210 | 0.217 | 13.85 | 14.6 |
| 6.4 | 4.89 | 5.06 | 5.00 | 1.00 | 0.94 | 1.26 | 2.244 | 0.238 | 15.43 | 15.2 |
| 6.5 | 5.10 | 5.27 | 5.05 | 1.12 | 1.10 | 1.39 | 2.283 | 0.263 | 17.35 | 15.8 |
| 6.6 | 5.32 | 5.52 | 5.15 | 1.33 | 1.33 | 1.51 | 2.328 | 0.298 | 19.96 | 16.6 |
| 6.7 | 5.50 | 5.76 | 5.28 | 1.65 | 1.70 | 1.68 | 2.375 | 0.353 | 23.94 | 17.5 |
| 6.8 | 5.59 | 5.86 | 5.42 | 2.04 | 2.22 | 1.93 | 2.409 | 0.428 | 29.48 | 18.4 |
| 6.9 | 5.56 | 5.72 | 5.51 | 2.43 | 2.75 | 2.26 | 2.421 | 0.512 | 35.83 | 19.1 |
| 7.0 | 5.45 | 5.43 | 5.51 | 2.78 | 3.13 | 2.66 | 2.412 | 0.592 | 42.00 | 19.6 |
| 7.1 | 5.31 | 5.13 | 5.39 | 3.08 | 3.36 | 3.07 | 2.391 | 0.663 | 47.70 | 19.9 |
| 7.2 | 5.13 | 4.88 | 5.15 | 3.36 | 3.51 | 3.42 | 2.363 | 0.726 | 52.98 | 20.1 |
| 7.3 | 4.93 | 4.66 | 4.86 | 3.59 | 3.64 | 3.66 | 2.328 | 0.780 | 57.68 | 20.3 |
| 7.4 | 4.73 | 4.45 | 4.58 | 3.81 | 3.74 | 3.81 | 2.295 | 0.825 | 61.88 | 20.4 |
| 7.5 | 4.51 | 4.26 | 4.32 | 4.02 | 3.83 | 3.93 | 2.262 | 0.868 | 65.98 | 20.6 |
| 7.6 | 4.23 | 4.09 | 4.07 | 4.23 | 3.92 | 4.02 | 2.227 | 0.910 | 70.13 | 20.8 |
| 7.7 | 3.90 | 3.93 | 3.81 | 4.38 | 4.02 | 4.08 | 2.187 | 0.951 | 74.21 | 20.9 |
| 7.8 | 3.55 | 3.73 | 3.56 | 4.44 | 4.14 | 4.10 | 2.141 | 0.987 | 78.03 | 21.0 |
| 7.9 | 3.22 | 3.48 | 3.32 | 4.42 | 4.24 | 4.08 | 2.091 | 1.016 | 81.32 | 21.0 |
| 8.0 | 2.92 | 3.21 | 3.12 | 4.34 | 4.28 | 4.03 | 2.038 | 1.034 | 83.86 | 20.9 |
| 8.1 | 2.69 | 2.92 | 2.97 | 4.20 | 4.27 | 3.95 | 1.987 | 1.042 | 85.57 | 20.6 |
| 8.2 | 2.54 | 2.66 | 2.85 | 4.06 | 4.17 | 3.89 | 1.942 | 1.041 | 86.53 | 20.3 |
| 8.3 | 2.46 | 2.47 | 2.75 | 3.96 | 4.02 | 3.85 | 1.905 | 1.035 | 87.08 | 19.9 |
| 8.4 | 2.37 | 2.36 | 2.67 | 3.92 | 3.86 | 3.80 | 1.878 | 1.029 | 87.58 | 19.6 |
| 8.5 | 2.25 | 2.33 | 2.62 | 3.89 | 3.74 | 3.79 | 1.857 | 1.025 | 88.27 | 19.4 |
| 8.6 | 2.12 | 2.32 | 2.56 | 3.81 | 3.69 | 3.81 | 1.839 | 1.025 | 89.34 | 19.3 |
| 8.7 | 2.03 | 2.29 | 2.46 | 3.71 | 3.69 | 3.85 | 1.822 | 1.029 | 90.72 | 19.2 |
| 8.8 | 2.00 | 2.23 | 2.34 | 3.61 | 3.70 | 3.86 | 1.804 | 1.032 | 92.05 | 19.2 |
| 8.9 | 2.01 | 2.16 | 2.24 | 3.57 | 3.68 | 3.86 | 1.791 | 1.034 | 93.27 | 19.1 |
| 9.0 | 2.02 | 2.13 | 2.15 | 3.61 | 3.68 | 3.87 | 1.785 | 1.043 | 95.10 | 19.3 |
| 9.1 | 1.96 | 2.09 | 2.04 | 3.71 | 3.75 | 3.90 | 1.779 | 1.064 | 98.18 | 19.6 |
| 9.2 | 1.81 | 1.98 | 1.92 | 3.81 | 3.85 | 3.93 | 1.762 | 1.097 | 102.25 | 20.2 |
| 9.3 | 1.59 | 1.80 | 1.77 | 3.84 | 3.92 | 3.97 | 1.730 | 1.130 | 106.48 | 20.7 |
| 9.4 | 1.36 | 1.58 | 1.58 | 3.79 | 3.91 | 3.98 | 1.685 | 1.155 | 110.03 | 21.1 |
| 9.5 | 1.17 | 1.38 | 1.37 | 3.67 | 3.84 | 3.95 | 1.635 | 1.169 | 112.55 | 21.3 |
| 9.6 | 1.02 | 1.22 | 1.15 | 3.53 | 3.74 | 3.87 | 1.583 | 1.173 | 114.13 | 21.3 |
| 9.7 | 0.90 | 1.08 | 0.96 | 3.37 | 3.64 | 3.74 | 1.532 | 1.169 | 114.88 | 21.2 |
| 9.8 | 0.83 | 0.96 | 0.80 | 3.19 | 3.52 | 3.57 | 1.483 | 1.155 | 114.76 | 20.9 |
| 9.9 | 0.80 | 0.87 | 0.68 | 3.03 | 3.38 | 3.37 | 1.439 | 1.134 | 113.74 | 20.4 |
| 10.0 | 0.80 | 0.81 | 0.63 | 2.88 | 3.26 | 3.16 | 1.403 | 1.105 | 112.00 | 19.8 |
| 10.1 | 0.83 | 0.75 | 0.65 | 2.77 | 3.15 | 2.97 | 1.378 | 1.075 | 110.01 | 19.1 |
| 10.2 | 0.87 | 0.69 | 0.70 | 2.68 | 3.04 | 2.84 | 1.361 | 1.048 | 108.37 | 18.4 |
| 10.5 | 0.92 | 0.64 | 0.73 | 2.52 | 2.60 | 2.60 | 1.313 | 0.980 | 104.26 | 16.8 |
| 11.0 | 1.10 | 0.91 | 0.93 | 2.27 | 2.32 | 2.31 | 1.318 | 0.872 | 97.26 | 14.1 |
| 11.5 | 1.25 | 1.05 | 1.05 | 2.49 | 2.29 | 2.31 | 1.367 | 0.865 | 100.77 | 13.9 |
| 12.0 | 0.95 | 1.09 | 1.06 | 2.57 | 2.43 | 2.42 | 1.363 | 0.907 | 110.28 | 14.9 |
| 12.5 | 0.68 | 0.85 | 0.87 | 2.57 | 2.58 | 2.58 | 1.323 | 0.974 | 123.37 | 16.6 |
| 13.0 | 0.52 | 0.52 | 0.48 | 2.38 | 2.57 | 2.54 | 1.236 | 1.009 | 132.95 | 17.8 |
| 13.5 | 0.33 | 0.15 | 0.22 | 2.28 | 2.40 | 2.29 | 1.133 | 1.026 | 140.37 | 19.1 |
| 14.0 | 0.18 | 0.03 | 0.11 | 2.05 | 1.97 | 2.05 | 1.032 | 0.981 | 139.13 | 18.9 |
| 14.5 | 0.09 | 0.03 | 0.01 | 1.97 | 1.84 | 1.87 | 0.984 | 0.962 | 141.45 | 19.1 |
| 15.0 | -0.04 | -0.03 | -0.02 | 1.60 | 1.58 | 1.65 | 0.888 | 0.905 | 137.63 | 19.0 |
| 15.5 | -0.02 | 0.03 | -0.04 | 1.48 | 1.40 | 1.43 | 0.845 | 0.850 | 133.46 | 18.1 |
| 16.0 | 0.01 | 0.05 | 0.03 | 1.29 | 1.27 | 1.24 | 0.805 | 0.786 | 127.39 | 16.9 |
| 16.5 | 0.05 | 0.14 | 0.10 | 1.16 | 1.20 | 1.15 | 0.797 | 0.734 | 122.73 | 15.4 |
| 17.0 | 0.12 | 0.09 | 0.11 | 1.08 | 1.14 | 1.06 | 0.776 | 0.704 | 121.34 | 15.0 |
| 17.5 | 0.14 | 0.09 | 0.18 | 1.04 | 1.02 | 1.02 | 0.765 | 0.672 | 119.22 | 14.2 |
| 18.0 | 0.09 | 0.11 | 0.15 | 0.97 | 0.92 | 0.95 | 0.732 | 0.647 | 117.95 | 14.4 |
| 18.5 | 0.11 | 0.13 | 0.16 | 0.84 | 0.83 | 0.87 | 0.704 | 0.600 | 112.58 | 13.8 |
| 19.0 | 0.16 | 0.17 | 0.20 | 0.73 | 0.75 | 0.80 | 0.692 | 0.550 | 105.88 | 12.6 |
| 19.5 | 0.23 | 0.22 | 0.22 | 0.68 | 0.65 | 0.74 | 0.689 | 0.500 | 98.82 | 11.2 |
| 20.0 | 0.26 | 0.29 | 0.24 | 0.68 | 0.66 | 0.69 | 0.704 | 0.482 | 97.72 | 10.2 |
| 20.5 | 0.27 | 0.31 | 0.25 | 0.60 | 0.61 | 0.63 | 0.690 | 0.447 | 92.88 | 9.7 |

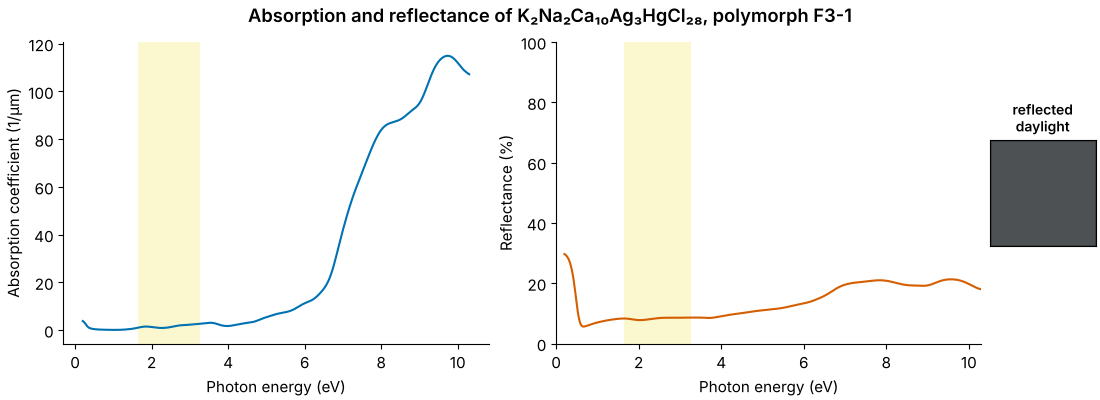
The absorption coefficient of the mean permittivity (left), and the reflectance face on as a mean over polarisations, smoothed by 0.05 eV (middle). Yellow marks the visible range. The square is the colour of reflected daylight.

Reflected daylight has the CIELAB coordinates L* 34, a* 0, b* -2, which is dark grey.

These are the most prominent peaks of the mean ε₂ between bands below 10 eV, after smoothing by 0.1 eV.

| Energy (eV) | ε₂ |
| --- | --- |
| 1.82 | 0.26 |
| 3.46 | 0.30 |
| 7.88 | 4.22 |

#### Energy loss and films

A fast electron loses energy in proportion to −Im(1/ε), which peaks at a plasmon, where ε₁ passes through zero. A peak at which ε₁ stays far from zero comes from transitions between bands, and the main plasmon can lie above the range shown. Local fields, which are left out, move such peaks. The curve is highest near the end of its range, and isn't reliable there, since local fields can damp such a rise strongly and the calculated bands are running out.

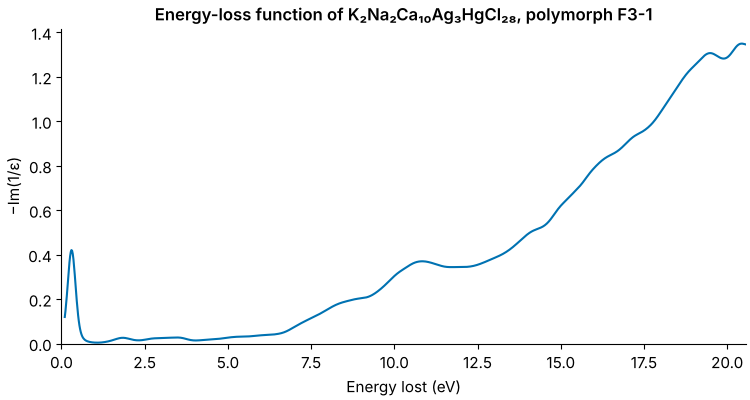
The loss function of the mean permittivity, as fast electrons would see it at small angles, smoothed by 0.1 eV.

| Peak (eV) | −Im(1/ε) | ε₁ there | ε₂ there |
| --- | --- | --- | --- |
| 0.30 | 0.42 | 0.16 | 1.01 |

A free-standing film of thickness d passes the share |(1 − r²) e^(iδ) / (1 − r² e^(2iδ))|² of the light, with r = (√ε − 1)/(√ε + 1) and δ = 2π √ε d/λ. The table gives it in %, for the mean permittivity.

| Wavelength (nm) | 5 nm | 20 nm | 50 nm |
| --- | --- | --- | --- |
| 193 | 78.0 | 42.8 | 34.0 |
| 248 | 91.9 | 63.6 | 65.0 |
| 355 | 96.3 | 79.9 | 62.5 |
| 405 | 97.1 | 83.4 | 64.4 |
| 486 | 98.1 | 88.1 | 69.0 |
| 589 | 98.7 | 92.0 | 75.7 |
| 656 | 98.4 | 91.5 | 75.5 |
| 1064 | 99.8 | 98.1 | 91.1 |
| 1550 | 99.8 | 99.0 | 95.9 |
| 2500 | 99.7 | 98.7 | 96.7 |

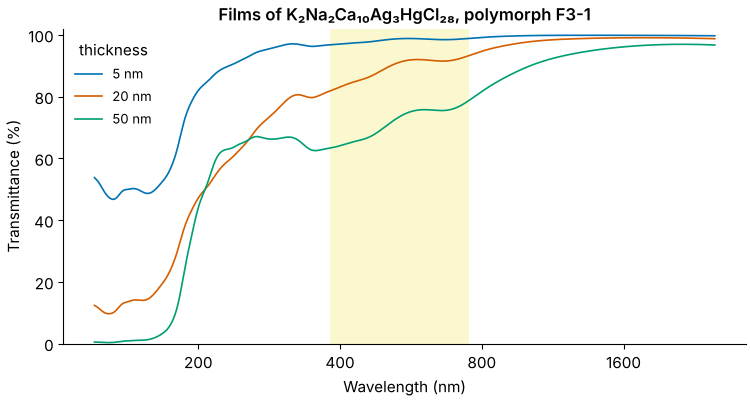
The transmittance of free-standing films of fine grains. Yellow marks the visible range.

#### Error bars

Each value was found again on each mesh alone. Its error bar is their standard deviation. The meshes are close to each other, and all have the same count along a₃, so that covers only part of the sampling's error, and not the smearing, the functional or the assumed damping. Every mesh has the carriers' plasma energies, whose own error is left out.

|  | Value | 2×2×2 | 3×2×2 | 3×3×2 | ± |
| --- | --- | --- | --- | --- | --- |
| Plasma edge along x, where ε₁ first rises through zero (eV) | 0.51 | 0.51 | 0.51 | 0.51 | 0.00 |
| Reflectance at 193 nm (%) | 15.3 | 15.2 | 15.4 | 15.4 | 0.1 |
| Reflectance at 450 nm (%) | 8.6 | 8.6 | 8.5 | 8.5 | 0.0 |
| Reflectance at 589 nm (%) | 7.8 | 7.9 | 7.8 | 7.8 | 0.1 |
| Reflectance at 1550 nm (%) | 6.2 | 6.1 | 6.3 | 6.2 | 0.1 |

#### Limits

n, k, α, the loss function and the films use the plain mean of ε, which is rough wherever ε₁ has unlike signs along the axes.



## Fermi surface and conduction of K2Na2Ca10Ag3HgCl28 (F3-1)

The bands are VASP's, in r²SCAN, with a Hubbard U where the polymorph has one.

The values are those of state F3-1, which stands for the polymorph.

The cell, in Å, is the one relaxed in r²SCAN+rVV10, with 46 atoms. Tensors are in its Cartesian frame.

```
    6.5252    -0.0034     0.0122
    0.0159     7.5453    -0.0078
    0.4779     2.0102    24.4671
```

The density was found in r²SCAN without spin polarisation or U, in VASP, with plane waves to 500 eV on a 5×4×2 mesh. The levels were then calculated on a 10×10×4 mesh, at 204 distinct points, and BoltzTraP2's Fourier series carried them to a 75×75×21 one. All that took 4320 s on 60 CPUs (AMD EPYC). These are the levels of the 1 bands that come nearest to the Fermi level, in eV from VASP's value of it, at the 120 points where one is nearest.

| k | Band 203 |
| --- | --- |
| (−0.2, 0.4, 0) | −0.001 |
| (−0.2, 0.4, 0.25) | −0.001 |
| (0.2, −0.4, 0.25) | −0.001 |
| (−0.2, 0.4, 0.5) | −0.001 |
| (0.2, 0.5, 0) | 0.007 |
| (0.2, 0.5, 0.25) | 0.007 |
| (−0.2, 0.5, 0.25) | 0.007 |
| (0.2, 0.5, 0.5) | 0.007 |
| (0.2, 0.4, 0) | −0.008 |
| (0.2, 0.4, 0.25) | −0.008 |
| (−0.2, −0.4, 0.25) | −0.008 |
| (0.2, 0.4, 0.5) | −0.008 |
| (0.3, 0, 0) | 0.021 |
| (0.3, 0, 0.25) | 0.021 |
| (−0.3, 0, 0.25) | 0.021 |
| (0.3, 0, 0.5) | 0.021 |
| (0.3, 0.1, 0) | 0.027 |
| (0.3, 0.1, 0.25) | 0.027 |
| (−0.3, −0.1, 0.25) | 0.027 |
| (0.3, 0.1, 0.5) | 0.027 |
| (−0.2, 0.3, 0) | −0.030 |
| (−0.2, 0.3, 0.25) | −0.030 |
| (0.2, −0.3, 0.25) | −0.030 |
| (−0.2, 0.3, 0.5) | −0.030 |
| (−0.3, 0.1, 0) | 0.038 |
| (−0.3, 0.1, 0.25) | 0.038 |
| (0.3, −0.1, 0.25) | 0.038 |
| (−0.3, 0.1, 0.5) | 0.038 |
| (0.2, 0.3, 0) | −0.042 |
| (0.2, 0.3, 0.25) | −0.042 |
| (−0.2, −0.3, 0.25) | −0.042 |
| (0.2, 0.3, 0.5) | −0.042 |
| (0.3, 0.2, 0) | 0.053 |
| (0.3, 0.2, 0.25) | 0.053 |
| (−0.3, −0.2, 0.25) | 0.053 |
| (0.3, 0.2, 0.5) | 0.053 |
| (−0.3, 0.2, 0) | 0.070 |
| (−0.3, 0.2, 0.25) | 0.070 |
| (0.3, −0.2, 0.25) | 0.070 |
| (−0.3, 0.2, 0.5) | 0.070 |
| (−0.2, 0.2, 0) | −0.072 |
| (−0.2, 0.2, 0.25) | −0.072 |
| (0.2, −0.2, 0.25) | −0.072 |
| (−0.2, 0.2, 0.5) | −0.072 |
| (0.2, 0.2, 0) | −0.084 |
| (0.2, 0.2, 0.25) | −0.084 |
| (−0.2, −0.2, 0.25) | −0.084 |
| (0.2, 0.2, 0.5) | −0.084 |
| (0.1, 0.5, 0) | −0.087 |
| (0.1, 0.5, 0.25) | −0.087 |
| (−0.1, 0.5, 0.25) | −0.087 |
| (0.1, 0.5, 0.5) | −0.087 |
| (0.3, 0.3, 0) | 0.088 |
| (0.3, 0.3, 0.25) | 0.088 |
| (−0.3, −0.3, 0.25) | 0.088 |
| (0.3, 0.3, 0.5) | 0.088 |
| (−0.1, 0.4, 0) | −0.098 |
| (−0.1, 0.4, 0.25) | −0.098 |
| (0.1, −0.4, 0.25) | −0.098 |
| (−0.1, 0.4, 0.5) | −0.098 |
| (0.1, 0.4, 0) | −0.101 |
| (0.1, 0.4, 0.25) | −0.101 |
| (−0.1, −0.4, 0.25) | −0.101 |
| (0.1, 0.4, 0.5) | −0.101 |
| (−0.3, 0.3, 0) | 0.105 |
| (−0.3, 0.3, 0.25) | 0.105 |
| (0.3, −0.3, 0.25) | 0.105 |
| (−0.3, 0.3, 0.5) | 0.105 |
| (−0.2, 0.1, 0) | −0.111 |
| (−0.2, 0.1, 0.25) | −0.111 |
| (0.2, −0.1, 0.25) | −0.111 |
| (−0.2, 0.1, 0.5) | −0.111 |
| (0.2, 0.1, 0) | −0.118 |
| (0.3, 0.4, 0) | 0.118 |
| (0.2, 0.1, 0.25) | −0.118 |
| (0.3, 0.4, 0.25) | 0.118 |
| (−0.3, −0.4, 0.25) | 0.118 |
| (−0.2, −0.1, 0.25) | −0.118 |
| (0.2, 0.1, 0.5) | −0.118 |
| (0.3, 0.4, 0.5) | 0.118 |
| (0, 0.5, 0) | −0.121 |
| (0, 0.5, 0.25) | −0.121 |
| (0, 0.5, 0.5) | −0.121 |
| (−0.3, 0.4, 0) | 0.128 |
| (−0.3, 0.4, 0.25) | 0.128 |
| (0.3, −0.4, 0.25) | 0.128 |
| (−0.3, 0.4, 0.5) | 0.128 |
| (0.2, 0, 0) | −0.129 |
| (0.2, 0, 0.25) | −0.129 |
| (−0.2, 0, 0.25) | −0.129 |
| (0.2, 0, 0.5) | −0.129 |
| (0.3, 0.5, 0) | 0.133 |
| (0.3, 0.5, 0.25) | 0.133 |
| (−0.3, 0.5, 0.25) | 0.133 |
| (0.3, 0.5, 0.5) | 0.133 |
| (−0.1, 0.3, 0) | −0.134 |
| (−0.1, 0.3, 0.25) | −0.134 |
| (0.1, −0.3, 0.25) | −0.134 |
| (−0.1, 0.3, 0.5) | −0.134 |
| (0, 0.4, 0) | −0.135 |
| (0, 0.4, 0.25) | −0.135 |
| (0, −0.4, 0.25) | −0.135 |
| (0, 0.4, 0.5) | −0.135 |
| (0.1, 0.3, 0) | −0.139 |
| (0.1, 0.3, 0.25) | −0.139 |
| (−0.1, −0.3, 0.25) | −0.139 |
| (0.1, 0.3, 0.5) | −0.139 |
| (0.4, 0, 0) | 0.150 |
| (0.4, 0, 0.25) | 0.150 |
| (−0.4, 0, 0.25) | 0.150 |
| (0.4, 0, 0.5) | 0.150 |
| (0.4, 0.1, 0) | 0.155 |
| (0.4, 0.1, 0.25) | 0.155 |
| (−0.4, −0.1, 0.25) | 0.155 |
| (0.4, 0.1, 0.5) | 0.155 |
| (−0.4, 0.1, 0) | 0.164 |
| (−0.4, 0.1, 0.25) | 0.164 |
| (0.4, −0.1, 0.25) | 0.164 |
| (−0.4, 0.1, 0.5) | 0.164 |
| (0, 0.3, 0) | −0.173 |

For the density VASP printed:

```
       N       E                     dE             d eps       ncg     rms          rms(c)
DAV:   1    -0.522751685057E+03   -0.52275E+03   -0.94531E+00 15450   0.128E+01    0.470E+00
DAV:   2    -0.522738231072E+03    0.13454E-01   -0.61170E-01 19380   0.442E+00    0.284E+00
DAV:   3    -0.522735111942E+03    0.31191E-02   -0.10647E-01 19980   0.177E+00    0.140E+00
DAV:   4    -0.522734579229E+03    0.53271E-03   -0.24933E-02 17655   0.124E+00    0.512E-01
DAV:   5    -0.522734652336E+03   -0.73107E-04   -0.63018E-03 17145   0.269E-01    0.156E-01
DAV:   6    -0.522734492517E+03    0.15982E-03   -0.12500E-03 15795   0.304E-01    0.994E-02
DAV:   7    -0.522734437386E+03    0.55132E-04   -0.48703E-04 14415   0.864E-02    0.388E-02
DAV:   8    -0.522734408532E+03    0.28853E-04   -0.40642E-05  9495   0.552E-02    0.180E-02
DAV:   9    -0.522734396066E+03    0.12467E-04   -0.32099E-05  8730   0.313E-02    0.757E-03
DAV:  10    -0.522734391485E+03    0.45809E-05   -0.24685E-05  8580   0.329E-02
   1 F= -.52273439E+03 E0= -.52272617E+03  d E =-.164434E-01
```

### The Fermi surface

Counting the electrons on the fine mesh at 300 K puts the Fermi level +12 meV from VASP's. The sheets are:

| Band | Share of the zone filled | States per eV and cell | Speed (10⁶ m/s) | Width (eV) |
| --- | --- | --- | --- | --- |
| 203 | 0.500 | 3.07 | 0.21 | 0.58 |

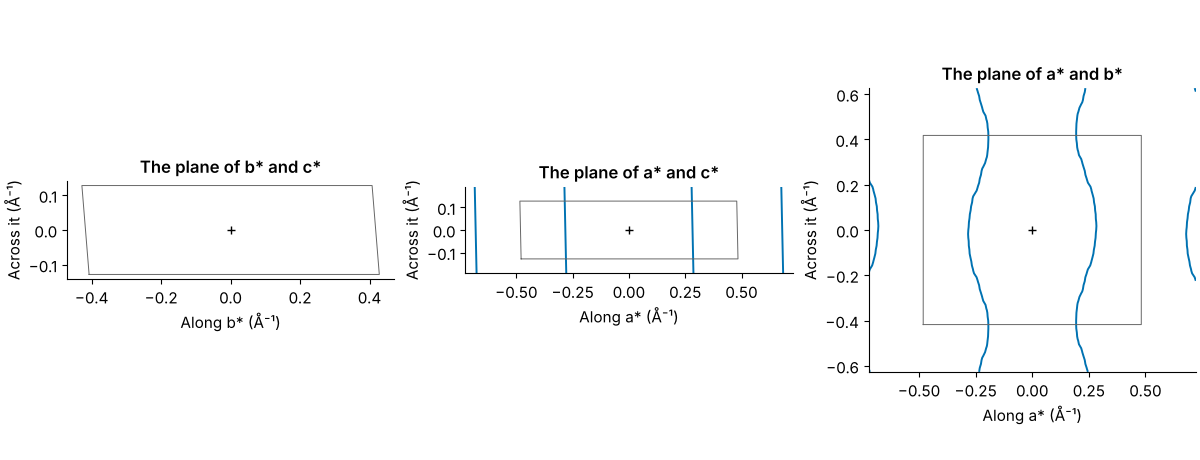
The Fermi surface of K2Na2Ca10Ag3HgCl28 (F3-1), cut by three planes through Γ, which the cross marks. The grey outline is one cell of the reciprocal lattice, whose a*, b* and c* lie along the Cartesian directions (1.00, 0.00, −0.02), (0.00, 1.00, −0.08) and (0.00, 0.00, 1.00). No sheet crosses a plane that is empty.

### Conduction

With one time τ between collisions, σ/τ = e² ∑ vv (−∂f/∂E) over a unit volume. At 300 K, in 10¹⁹ S/(m s), it is:

```
    1.757    -0.010     0.003
   -0.010     0.102     0.000
    0.003     0.000     0.000
```

Each principal value gives a plasma energy ħ√(σ/τε₀). With one free path λ instead, σ/λ is the same sum with each term over its speed. In 10¹⁴ S/m² it is:

```
    0.815    -0.001     0.002
   -0.001     0.048     0.000
    0.002     0.000     0.000
```

1 band crosses the Fermi level, with 0.067 states per eV and atom and a root mean square speed of 0.21×10⁶ m/s. The unscreened plasma energies along the principal axes are under 0.01, 0.22 and 0.93 eV. The product of the resistivity and the free path is 350×10⁻¹⁶ Ω m², the inverse of the mean σ/λ, which is for grains side by side.

| T (K) | Fermi level (meV) | States per eV and atom | σ/τ (S/(m s)) | σ/τ on the coarser mesh | S (μV/K) | S on the coarser mesh |
| --- | --- | --- | --- | --- | --- | --- |
| 300 | +12 | 0.0666 | 6.20×10¹⁸ | 6.27×10¹⁸ | −2.7 | −2.0 |
| 600 | +15 | 0.0710 | 5.74×10¹⁸ | 5.78×10¹⁸ | −2.9 | −1.6 |
| 900 | +15 | 0.0707 | 5.08×10¹⁸ | 5.10×10¹⁸ | −1.4 | −0.1 |

### Limits

The cell has an odd number of electrons, so without spin polarisation it must come out as a metal. A doubled cell or magnetic order may open a gap, and this calculation tried neither. The crystal conducts over twenty times worse along (0.00, 0.00, 1.00) than across it, so band transport hardly applies that way. Spin–orbit coupling, which is strong on Hg, may split bands and reshape the sheets. A mesh twice as coarse, on the same density, changes the mean σ/τ by 1%, and a Fourier series smooths the places where bands cross. Spin–orbit coupling is left out. The time between collisions wasn't calculated, since that needs the coupling to phonons, so no resistivity is predicted. One time for all carriers often gives a metal's Seebeck coefficient the wrong sign.
